# Simulated properties of KSe5Br3N4O3, polymorph S68

The nominal charges in KSe5Br3N4O3 are K +1, Se +4, Br -1, N -3 and O -2. A structure search gave the polymorphs and their orderings their names. “The learned potential” is the interatomic potential of that search. Our DFT code, like VASP, is a plane-wave DFT code. These logs supplement a report on the compound, whose other calculations supply the inputs that aren't derived here.

S68, an ordered state, as relaxed in r²SCAN+rVV10 with no U, in fractional coordinates:
P1; a 6.649, b 10.208, c 13.407, α 73.0, β 81.3, γ 71.3
K 0.129 0.198 0.648
K 0.443 0.806 0.633
Se 0.093 0.351 0.864
Se 0.365 0.520 0.539
Se 0.904 0.402 0.015
Se 0.553 0.450 0.983
Se 0.643 0.928 0.809
Se 0.601 0.817 0.996
Se 0.920 0.955 0.520
Se 0.306 0.992 0.042
Se 0.019 0.917 0.034
Se 0.955 0.595 0.754
Br 0.608 0.185 0.486
Br 0.452 0.258 0.106
Br 0.749 0.502 0.582
Br 0.699 0.149 0.822
Br 0.033 0.731 0.190
Br 0.137 0.707 0.838
N 0.890 0.068 0.263
N 0.097 0.315 0.360
N 0.128 0.410 0.369
N 0.023 0.115 0.239
N 0.576 0.557 0.289
N 0.522 0.891 0.396
N 0.502 0.915 0.312
N 0.657 0.500 0.230
O 0.278 0.417 0.645
O 0.401 0.984 0.771
O 0.246 0.686 0.542
O 0.806 0.858 0.619
O 0.087 0.005 0.568
O 0.713 0.648 0.808
K has 6 or 8 Br/N/O at 2.60–3.56 Å; Se has 0 to 2 Br/O at 1.64–2.47 Å (uncounted ones from 2.56); N–N contacts of 1.10 Å; Se–Se contacts of 2.30–2.45 Å.
By those neighbours, the K polyhedra share corners and edges with one another and form chains; no two Se share an anion. All the bonds between cations and anions together form isolated groups and sheets.

A calculation below may use another cell or other axes, or relax the structure again.

## Charges and bonding of KSe5Br3N4O3 in polymorph S68

It is one ordered structure, in space group P1.

Bader's analysis divides space at the surfaces across which the electron density has no gradient, so that each nucleus has a basin. The basins were found in the density of all electrons, rebuilt from the projector-augmented waves, with the weights of Yu and Trinkle in critic2. The smooth valence density was then added up in them, since a grid can't resolve the cusps at the nuclei.

The cell has 32 atoms, and these vectors in Å, which fix the axes x, y and z and all fractional coordinates: a₁ = (6.6493, 0.0006, -0.0220); a₂ = (3.2748, 9.6689, -0.0345); a₃ = (2.0673, 3.4958, 12.7776). The density is that of r²SCAN+rVV10 in VASP at 600 eV, on a 3×2×2 mesh of k-points, and is tabulated on a grid of 96×150×192 points.

```
       N       E                     dE             d eps       ncg     rms          rms(c)
DAV:   1    -0.357156029745E+03   -0.35716E+03   -0.41604E+00  2616   0.128E+01    0.170E+00
DAV:   2    -0.357113891082E+03    0.42139E-01   -0.54790E-01  3072   0.455E+00    0.948E-01
DAV:   3    -0.357110512538E+03    0.33785E-02   -0.95434E-02  3032   0.126E+00    0.680E-01
DAV:   4    -0.357107188757E+03    0.33238E-02   -0.25350E-02  3552   0.127E+00    0.320E-01
DAV:   5    -0.357104381444E+03    0.28073E-02   -0.11177E-02  3168   0.637E-01    0.154E-01
DAV:   6    -0.357104220286E+03    0.16116E-03   -0.44528E-03  3280   0.309E-01    0.897E-02
DAV:   7    -0.357103797930E+03    0.42236E-03   -0.57537E-04  3128   0.159E-01    0.402E-02
DAV:   8    -0.357103619294E+03    0.17864E-03   -0.35772E-04  2904   0.969E-02    0.286E-02
DAV:   9    -0.357103582336E+03    0.36958E-04   -0.24231E-04  3272   0.724E-02    0.169E-02
DAV:  10    -0.357103590981E+03   -0.86444E-05   -0.83260E-05  2816   0.400E-02
   1 F= -.35710359E+03 E0= -.35710359E+03  d E =-.983623E-25
```

This is critic2's table, with the atoms in order of atomic number. Volumes are in bohr³, each of 0.14818 Å³. The last column has the valence electrons in each basin, and the columns cp, ncp and mult, which label the sites, aren't used. Nor are Pop and Lap, the sums of the whole density and its Laplacian, which the cusps spoil.

```
* Integrated atomic properties
# Integrable properties 1 to 4
# Id   cp   ncp   Name  Z   mult     Volume            Pop             Lap          electrons
  1    1    1      N    7   --   1.26598516E+02  6.96376650E+00 -1.57813253E-02  4.98879734E+00
  2    2    2      N    7   --   1.40273080E+02  6.97120101E+00 -3.10500100E-01  4.97880343E+00
  3    3    3      N    7   --   1.36563613E+02  7.02934747E+00  1.69189741E-01  5.04308773E+00
  4    4    4      N    7   --   1.25551314E+02  7.06455966E+00  1.10750524E-01  5.04476883E+00
  5    5    5      N    7   --   1.42626465E+02  6.99542732E+00  4.10860737E-01  5.01852212E+00
  6    6    6      N    7   --   1.37236198E+02  7.05241796E+00  6.17241426E-02  5.03878172E+00
  7    7    7      N    7   --   1.45823269E+02  7.00087733E+00 -3.95950563E-01  4.97709547E+00
  8    8    8      N    7   --   1.37071255E+02  7.07688006E+00 -1.67811187E-01  5.00219973E+00
  9    9    9      O    8   --   1.19914592E+02  9.02447433E+00  8.06760612E-01  7.03776376E+00
  10   10   10     O    8   --   1.27950472E+02  8.99578388E+00 -5.27444651E-01  7.00394623E+00
  11   11   11     O    8   --   1.34395582E+02  9.06089407E+00 -5.63133468E-01  7.04034653E+00
  12   12   12     O    8   --   1.06963619E+02  9.06351147E+00  1.44743911E+00  7.06103266E+00
  13   13   13     O    8   --   1.33847581E+02  9.10982582E+00  1.68917875E-01  7.08200083E+00
  14   14   14     O    8   --   1.05954076E+02  8.97891763E+00  4.12163294E+00  6.98088236E+00
  15   15   15     K    19  --   1.44902266E+02  1.74970078E+01 -3.34112085E-01  8.12103928E+00
  16   16   16     K    19  --   1.28446638E+02  1.75401419E+01 -8.09639844E-02  8.13072525E+00
  17   17   17     Se   34  --   2.13506198E+02  3.30879890E+01  4.78046907E-01  6.02786623E+00
  18   18   18     Se   34  --   1.33931718E+02  3.13030420E+01  3.00414229E-01  4.25166216E+00
  19   19   19     Se   34  --   2.11894359E+02  3.38467356E+01  8.06493184E-01  5.90492505E+00
  20   20   20     Se   34  --   2.11912019E+02  3.26001630E+01  1.30703282E-01  5.76634196E+00
  21   21   21     Se   34  --   1.17319004E+02  3.14065690E+01 -2.50769626E+00  4.75290457E+00
  22   22   22     Se   34  --   2.14955831E+02  3.25701448E+01  1.68533413E-01  6.04460967E+00
  23   23   23     Se   34  --   1.33781559E+02  3.09968139E+01 -9.13566825E-02  4.22330358E+00
  24   24   24     Se   34  --   2.05272423E+02  3.35360677E+01  1.49079040E+00  5.91306203E+00
  25   25   25     Se   34  --   2.06505189E+02  3.23671393E+01  2.25028147E-02  5.79454335E+00
  26   26   26     Se   34  --   1.17687562E+02  3.26290571E+01 -9.42808274E-01  4.78102938E+00
  27   27   27     Br   35  --   2.91382554E+02  3.41843358E+01 -4.84812342E-01  7.44946013E+00
  28   28   28     Br   35  --   2.78523752E+02  3.41049155E+01 -4.78636026E-01  7.23833497E+00
  29   29   29     Br   35  --   2.88478999E+02  3.61940567E+01 -2.89955458E+00  7.47220864E+00
  30   30   30     Br   35  --   2.67504621E+02  3.53334753E+01  2.12390370E+00  7.30348336E+00
  31   31   31     Br   35  --   3.18302536E+02  3.38094317E+01 -4.91581814E-01  7.22751826E+00
  32   32   32     Br   35  --   2.45159036E+02  4.87604907E+01 -2.52652028E+00  7.29895365E+00
------------------------------------------------------------------------------------------------
  Sum                            5.55023590E+03  6.92155461E+02  5.26245714E-13  1.96000000E+02
```

critic2 took 9.0 s, reading the grids included, with 16 threads (AMD EPYC).

The basins hold 196.000 of the cell's 196 valence electrons, and fill 822.46 of its 822.46 Å³. An atom's charge is the valence count that the calculation gives it, less the electrons N in its basin. Its radius is that of a sphere of the basin's volume.

| Site | Atoms | Fractional position | Valence | N | Charge (e) | Volume (Å³) | Radius (Å) |
| --- | --- | --- | --- | --- | --- | --- | --- |
| K1 | 1 | 0.129 0.198 0.648 | 9 | 8.121 | +0.879 | 21.47 | 1.72 |
| K2 | 1 | 0.443 0.806 0.633 | 9 | 8.131 | +0.869 | 19.03 | 1.66 |
| Se1 | 1 | 0.093 0.351 0.864 | 6 | 6.028 | -0.028 | 31.64 | 1.96 |
| Se2 | 1 | 0.365 0.520 0.539 | 6 | 4.252 | +1.748 | 19.85 | 1.68 |
| Se3 | 1 | 0.904 0.402 0.015 | 6 | 5.905 | +0.095 | 31.40 | 1.96 |
| Se4 | 1 | 0.553 0.450 0.983 | 6 | 5.766 | +0.234 | 31.40 | 1.96 |
| Se5 | 1 | 0.643 0.928 0.809 | 6 | 4.753 | +1.247 | 17.38 | 1.61 |
| Se6 | 1 | 0.601 0.817 0.996 | 6 | 6.045 | -0.045 | 31.85 | 1.97 |
| Se7 | 1 | 0.920 0.955 0.520 | 6 | 4.223 | +1.777 | 19.82 | 1.68 |
| Se8 | 1 | 0.306 0.992 0.042 | 6 | 5.913 | +0.087 | 30.42 | 1.94 |
| Se9 | 1 | 0.019 0.917 0.034 | 6 | 5.795 | +0.205 | 30.60 | 1.94 |
| Se10 | 1 | 0.955 0.595 0.754 | 6 | 4.781 | +1.219 | 17.44 | 1.61 |
| Br1 | 1 | 0.608 0.185 0.486 | 7 | 7.449 | -0.449 | 43.18 | 2.18 |
| Br2 | 1 | 0.452 0.258 0.106 | 7 | 7.238 | -0.238 | 41.27 | 2.14 |
| Br3 | 1 | 0.749 0.502 0.582 | 7 | 7.472 | -0.472 | 42.75 | 2.17 |
| Br4 | 1 | 0.699 0.149 0.822 | 7 | 7.303 | -0.303 | 39.64 | 2.12 |
| Br5 | 1 | 0.033 0.731 0.190 | 7 | 7.228 | -0.228 | 47.17 | 2.24 |
| Br6 | 1 | 0.137 0.707 0.838 | 7 | 7.299 | -0.299 | 36.33 | 2.05 |
| N1 | 1 | 0.890 0.068 0.263 | 5 | 4.989 | +0.011 | 18.76 | 1.65 |
| N2 | 1 | 0.097 0.315 0.360 | 5 | 4.979 | +0.021 | 20.79 | 1.71 |
| N3 | 1 | 0.128 0.410 0.369 | 5 | 5.043 | -0.043 | 20.24 | 1.69 |
| N4 | 1 | 0.023 0.115 0.239 | 5 | 5.045 | -0.045 | 18.60 | 1.64 |
| N5 | 1 | 0.576 0.557 0.289 | 5 | 5.019 | -0.019 | 21.13 | 1.72 |
| N6 | 1 | 0.522 0.891 0.396 | 5 | 5.039 | -0.039 | 20.34 | 1.69 |
| N7 | 1 | 0.502 0.915 0.312 | 5 | 4.977 | +0.023 | 21.61 | 1.73 |
| N8 | 1 | 0.657 0.500 0.230 | 5 | 5.002 | -0.002 | 20.31 | 1.69 |
| O1 | 1 | 0.278 0.417 0.645 | 6 | 7.038 | -1.038 | 17.77 | 1.62 |
| O2 | 1 | 0.401 0.984 0.771 | 6 | 7.004 | -1.004 | 18.96 | 1.65 |
| O3 | 1 | 0.246 0.686 0.542 | 6 | 7.040 | -1.040 | 19.92 | 1.68 |
| O4 | 1 | 0.806 0.859 0.619 | 6 | 7.061 | -1.061 | 15.85 | 1.56 |
| O5 | 1 | 0.087 0.005 0.568 | 6 | 7.082 | -1.082 | 19.83 | 1.68 |
| O6 | 1 | 0.713 0.648 0.808 | 6 | 6.981 | -0.981 | 15.70 | 1.55 |

For an error bar the charges were found again in r²SCAN with lighter settings: 500 eV, a 2×2×1 mesh, a grid of 80×128×160 points and no rVV10.

```
* Integrated atomic properties
# Integrable properties 1 to 4
# Id   cp   ncp   Name  Z   mult     Volume            Pop             Lap          electrons
  1    1    1      N    7   --   1.26239152E+02  7.01142594E+00  3.50495615E-01  4.98254114E+00
  2    2    2      N    7   --   1.40756220E+02  6.97906381E+00 -6.59771050E-03  5.00386431E+00
  3    3    3      N    7   --   1.36016094E+02  7.01905471E+00  1.47575184E-01  5.01749364E+00
  4    4    4      N    7   --   1.25687369E+02  7.06133400E+00  6.36227586E-02  5.05004472E+00
  5    5    5      N    7   --   1.42896497E+02  7.02883992E+00  3.61358966E-01  5.02875773E+00
  6    6    6      N    7   --   1.37158482E+02  7.02061133E+00 -1.97832427E-01  5.03530237E+00
  7    7    7      N    7   --   1.45739057E+02  7.10066310E+00 -3.27702568E-01  4.97974425E+00
  8    8    8      N    7   --   1.36775421E+02  6.97013620E+00  2.96782232E-01  4.99089861E+00
  9    9    9      O    8   --   1.19860242E+02  9.02206746E+00 -5.07115801E-01  7.03668096E+00
  10   10   10     O    8   --   1.27710567E+02  9.08775178E+00 -1.75760826E-01  7.00184157E+00
  11   11   11     O    8   --   1.34390002E+02  9.01279869E+00 -6.13875103E-01  7.03953941E+00
  12   12   12     O    8   --   1.06842775E+02  9.06655795E+00  7.85092529E-01  7.05869292E+00
  13   13   13     O    8   --   1.33650147E+02  9.16359718E+00  2.75351642E-01  7.08020537E+00
  14   14   14     O    8   --   1.05808264E+02  9.13337125E+00  4.05431962E-01  6.97783233E+00
  15   15   15     K    19  --   1.45071842E+02  1.73907834E+01  1.31481787E-01  8.12040349E+00
  16   16   16     K    19  --   1.28501741E+02  1.72114359E+01  4.19377430E-01  8.13036843E+00
  17   17   17     Se   34  --   2.13533142E+02  3.25990478E+01 -7.67957321E-01  6.02804401E+00
  18   18   18     Se   34  --   1.33763710E+02  3.09566027E+01 -2.33875650E+00  4.25400343E+00
  19   19   19     Se   34  --   2.11879173E+02  3.23630700E+01  1.00385162E-02  5.90510181E+00
  20   20   20     Se   34  --   2.11997052E+02  3.25115650E+01 -1.76205461E-01  5.76682055E+00
  21   21   21     Se   34  --   1.17453931E+02  3.11128890E+01  2.00667499E+00  4.75567953E+00
  22   22   22     Se   34  --   2.15007373E+02  3.26670947E+01  1.02417273E+00  6.04595249E+00
  23   23   23     Se   34  --   1.33995377E+02  3.09185800E+01 -3.55945991E-02  4.22748440E+00
  24   24   24     Se   34  --   2.05255116E+02  3.24945483E+01  6.45715626E+00  5.91278658E+00
  25   25   25     Se   34  --   2.06338950E+02  3.21456633E+01  1.53575817E-01  5.79197879E+00
  26   26   26     Se   34  --   1.17848955E+02  3.12593370E+01 -2.97011275E-01  4.78300523E+00
  27   27   27     Br   35  --   2.91435099E+02  3.38437415E+01 -9.99763121E-01  7.45076884E+00
  28   28   28     Br   35  --   2.78470065E+02  5.12056896E+01 -1.16642349E+01  7.23935725E+00
  29   29   29     Br   35  --   2.88559517E+02  3.52715623E+01  1.49080461E+00  7.47342108E+00
  30   30   30     Br   35  --   2.67645049E+02  3.39071286E+01  3.10753416E+00  7.30483595E+00
  31   31   31     Br   35  --   3.18767718E+02  3.35890675E+01  3.05382635E-01  7.22733857E+00
  32   32   32     Br   35  --   2.45181802E+02  3.39872760E+01  3.16497807E-01  7.29921248E+00
------------------------------------------------------------------------------------------------
  Sum                            5.55023590E+03  6.86112356E+02  1.76508808E-12  1.96000002E+02
```

critic2 took 7.2 s, reading the grids included, with 16 threads (AMD EPYC).

Then they were found with those settings in the hybrid HSE06.

```
       N       E                     dE             d eps       ncg     rms          rms(c)
DAV:   1    -0.202298449189E+03   -0.20230E+03   -0.28329E+00   988   0.753E+00    0.130E+00
DAV:   2    -0.202360431192E+03   -0.61982E-01   -0.43564E-01  1528   0.305E+00    0.122E+00
DAV:   3    -0.202355825150E+03    0.46060E-02   -0.34773E-02  1436   0.728E-01    0.941E-01
DAV:   4    -0.202352272253E+03    0.35529E-02   -0.11790E-02  1400   0.373E-01    0.724E-01
DAV:   5    -0.202350702672E+03    0.15696E-02   -0.28108E-03  1036   0.218E-01    0.544E-01
DAV:   6    -0.202349762518E+03    0.94015E-03   -0.80358E-04   636   0.212E-01    0.404E-01
DAV:   7    -0.202349312376E+03    0.45014E-03   -0.10346E-03   700   0.175E-01    0.297E-01
DAV:   8    -0.202349117968E+03    0.19441E-03   -0.60680E-04   576   0.192E-01    0.221E-01
DAV:   9    -0.202349035611E+03    0.82357E-04   -0.56672E-04   560   0.155E-01    0.163E-01
DAV:  10    -0.202349011761E+03    0.23850E-04   -0.43811E-04   560   0.168E-01    0.121E-01
DAV:  11    -0.202349013038E+03   -0.12764E-05   -0.35671E-04   560   0.129E-01    0.876E-02
DAV:  12    -0.202349023107E+03   -0.10070E-04   -0.26073E-04   560   0.132E-01    0.648E-02
DAV:  13    -0.202349034401E+03   -0.11294E-04   -0.19746E-04   560   0.988E-02    0.460E-02
DAV:  14    -0.202349043959E+03   -0.95580E-05   -0.14018E-04   560   0.983E-02
   1 F= -.20234904E+03 E0= -.20234904E+03  d E =-.999494E-17
```

```
* Integrated atomic properties
# Integrable properties 1 to 4
# Id   cp   ncp   Name  Z   mult     Volume            Pop             Lap          electrons
  1    1    1      N    7   --   1.26250028E+02  7.01235354E+00  3.39435366E-01  4.98377386E+00
  2    2    2      N    7   --   1.40931354E+02  6.97716632E+00 -9.89067363E-02  5.00199717E+00
  3    3    3      N    7   --   1.36267455E+02  7.02091625E+00  1.29863162E-01  5.01947321E+00
  4    4    4      N    7   --   1.25716882E+02  7.05904597E+00  7.79975510E-02  5.04807497E+00
  5    5    5      N    7   --   1.43165365E+02  7.02869714E+00  4.12097960E-01  5.02921922E+00
  6    6    6      N    7   --   1.37494618E+02  7.01949544E+00 -2.45898357E-01  5.03409751E+00
  7    7    7      N    7   --   1.46121510E+02  7.10119951E+00 -2.81389368E-01  4.98047223E+00
  8    8    8      N    7   --   1.37027326E+02  6.97049192E+00  3.14217063E-01  4.99186801E+00
  9    9    9      O    8   --   1.20580174E+02  9.04778811E+00 -5.95678181E-01  7.06172309E+00
  10   10   10     O    8   --   1.28468455E+02  9.11319793E+00 -1.44125424E-01  7.02725205E+00
  11   11   11     O    8   --   1.35280846E+02  9.03739413E+00 -6.10914185E-01  7.06344121E+00
  12   12   12     O    8   --   1.07362484E+02  9.09196593E+00  7.32627019E-01  7.08329932E+00
  13   13   13     O    8   --   1.34055568E+02  9.18395710E+00  2.80290391E-01  7.09968523E+00
  14   14   14     O    8   --   1.06569637E+02  9.16512405E+00  7.52010849E-01  7.00932072E+00
  15   15   15     K    19  --   1.45100215E+02  1.73902378E+01  1.46192411E-01  8.11926414E+00
  16   16   16     K    19  --   1.28421240E+02  1.72101482E+01  4.48733937E-01  8.12847705E+00
  17   17   17     Se   34  --   2.13360085E+02  3.25919038E+01 -7.34256405E-01  6.02100269E+00
  18   18   18     Se   34  --   1.31865427E+02  3.09072688E+01 -1.90396683E+00  4.20468851E+00
  19   19   19     Se   34  --   2.12151161E+02  3.23660523E+01 -2.63235023E-02  5.90829077E+00
  20   20   20     Se   34  --   2.11619755E+02  3.24983313E+01 -2.41459286E-01  5.75421622E+00
  21   21   21     Se   34  --   1.16543699E+02  3.10773621E+01  1.15561152E+00  4.72045205E+00
  22   22   22     Se   34  --   2.14560288E+02  3.26584646E+01  1.00814036E+00  6.03779317E+00
  23   23   23     Se   34  --   1.32481966E+02  3.08728075E+01 -1.99178319E-02  4.18162063E+00
  24   24   24     Se   34  --   2.05371079E+02  3.24966156E+01  6.00715871E+00  5.91534058E+00
  25   25   25     Se   34  --   2.05978811E+02  3.21350821E+01  1.00486798E-01  5.78213637E+00
  26   26   26     Se   34  --   1.16883976E+02  3.12218641E+01 -2.93997842E-01  4.74579037E+00
  27   27   27     Br   35  --   2.91364221E+02  3.38546562E+01 -1.02057364E+00  7.46028163E+00
  28   28   28     Br   35  --   2.78626730E+02  5.12169787E+01 -1.10804500E+01  7.25138274E+00
  29   29   29     Br   35  --   2.89009043E+02  3.52870058E+01  1.18162611E+00  7.48778848E+00
  30   30   30     Br   35  --   2.67752963E+02  3.39126599E+01  3.62114067E+00  7.31048696E+00
  31   31   31     Br   35  --   3.18739497E+02  3.35956430E+01  3.24698990E-01  7.23530132E+00
  32   32   32     Br   35  --   2.45114042E+02  3.39899209E+01  2.65528714E-01  7.30199075E+00
------------------------------------------------------------------------------------------------
  Sum                            5.55023590E+03  6.86111796E+02 -1.78700943E-11  1.96000002E+02
```

The error bar is the root of the sum of the squares of the two changes in each element's mean. It covers the settings and the choice between these two functionals, and not the choice of how to divide space.

| Element | First run (e) | Lighter settings (e) | HSE06 (e) | ± |
| --- | --- | --- | --- | --- |
| K | +0.874 | +0.875 | +0.876 | 0.002 |
| Se | +0.654 | +0.653 | +0.673 | 0.020 |
| Br | -0.332 | -0.332 | -0.341 | 0.009 |
| N | -0.012 | -0.011 | -0.011 | 0.000 |
| O | -1.034 | -1.032 | -1.057 | 0.025 |

Hirshfeld's rule divides space otherwise. It shares the density at each point among the atoms in proportion to their free, neutral densities, and usually gives smaller charges. Here it was applied to the smooth valence density of the first run.

```
* Integrated atomic properties
# Integrable properties 1 to 4
# Id   cp   ncp   Name  Z   mult     Volume            Pop             Lap          electrons
  1    1    1      N    7   --   1.28204490E+02  6.98680944E+00 -5.71519953E-02  5.01165889E+00
  2    2    2      N    7   --   1.37367638E+02  6.97511032E+00 -7.28152072E-02  4.98275454E+00
  3    3    3      N    7   --   1.33486373E+02  6.98768580E+00 -1.23456204E-01  5.00131236E+00
  4    4    4      N    7   --   1.24233609E+02  7.03092283E+00 -7.37934663E-02  5.01084774E+00
  5    5    5      N    7   --   1.42020670E+02  6.98158509E+00 -5.69414364E-02  5.00454618E+00
  6    6    6      N    7   --   1.29848164E+02  6.99485935E+00 -1.77440988E-01  4.98131091E+00
  7    7    7      N    7   --   1.46245475E+02  7.01068021E+00 -2.65901966E-02  4.98687662E+00
  8    8    8      N    7   --   1.37208032E+02  7.07557484E+00 -6.89225455E-02  5.00074363E+00
  9    9    9      O    8   --   8.08032158E+01  8.29298642E+00 -1.76005695E+00  6.28749066E+00
  10   10   10     O    8   --   8.49010526E+01  8.27403347E+00 -1.70308722E+00  6.26265099E+00
  11   11   11     O    8   --   8.61964877E+01  8.33349469E+00 -1.71998848E+00  6.29379566E+00
  12   12   12     O    8   --   7.18236071E+01  8.31405162E+00 -1.85606192E+00  6.29266179E+00
  13   13   13     O    8   --   8.41261792E+01  8.35624073E+00 -1.76057726E+00  6.30996486E+00
  14   14   14     O    8   --   7.51161664E+01  8.26994362E+00 -1.76699011E+00  6.25252752E+00
  15   15   15     K    19  --   2.64881950E+02  1.81994283E+01  2.06400003E+00  8.80944078E+00
  16   16   16     K    19  --   2.36299006E+02  1.82557632E+01  2.25227407E+00  8.83031848E+00
  17   17   17     Se   34  --   2.07761198E+02  3.30370930E+01  2.69075685E-02  5.97938644E+00
  18   18   18     Se   34  --   2.01634015E+02  3.25814332E+01  2.57094947E+00  5.57104262E+00
  19   19   19     Se   34  --   2.19754121E+02  3.38926041E+01  1.57549857E-01  5.95097214E+00
  20   20   20     Se   34  --   2.23617649E+02  3.27612112E+01  3.81520640E-01  5.92970632E+00
  21   21   21     Se   34  --   1.58963935E+02  3.22362021E+01  1.72778038E+00  5.60757230E+00
  22   22   22     Se   34  --   2.15473335E+02  3.25216149E+01  2.91086971E-02  5.99656309E+00
  23   23   23     Se   34  --   1.94495821E+02  3.22906272E+01  2.65444408E+00  5.55909392E+00
  24   24   24     Se   34  --   2.11109599E+02  3.35702896E+01  1.16103860E-01  5.94750502E+00
  25   25   25     Se   34  --   2.17741432E+02  3.25116386E+01  2.74793670E-01  5.94113906E+00
  26   26   26     Se   34  --   1.55897465E+02  3.34329472E+01  1.73142291E+00  5.60844578E+00
  27   27   27     Br   35  --   2.44052081E+02  3.38966179E+01 -5.66250067E-01  7.16383010E+00
  28   28   28     Br   35  --   2.57895044E+02  3.39415641E+01 -2.96025837E-01  7.07339800E+00
  29   29   29     Br   35  --   2.37777853E+02  3.58827537E+01 -6.23739241E-01  7.16505646E+00
  30   30   30     Br   35  --   2.34467721E+02  3.50857229E+01 -5.14720214E-01  7.05682376E+00
  31   31   31     Br   35  --   2.91322296E+02  3.36659343E+01 -2.47084117E-01  7.08243629E+00
  32   32   32     Br   35  --   2.15510219E+02  4.85080374E+01 -5.15161756E-01  7.04812736E+00
------------------------------------------------------------------------------------------------
  Sum                            5.55023590E+03  6.92155461E+02 -3.73862608E-10  1.96000000E+02
```

critic2 took 19.2 s, reading the grids included, with 16 threads (AMD EPYC).

| Element | Valence | Mean N | Hirshfeld charge (e) | Bader charge (e) |
| --- | --- | --- | --- | --- |
| K | 9 | 8.820 | +0.180 | +0.874 |
| Se | 6 | 5.809 | +0.191 | +0.654 |
| Br | 7 | 7.098 | -0.098 | -0.332 |
| N | 5 | 4.998 | +0.002 | -0.012 |
| O | 6 | 6.283 | -0.283 | -1.034 |

The nominal charges are oxidation states that were assumed with the composition, and not calculated, so they need not be this structure's. Against them the mean Bader charges are K +0.87 for +1 (87%), Se +0.65 for +4 (16%), Br -0.33 for -1 (33%), N -0.01 for -3 (0%) and O -1.03 for -2 (52%).

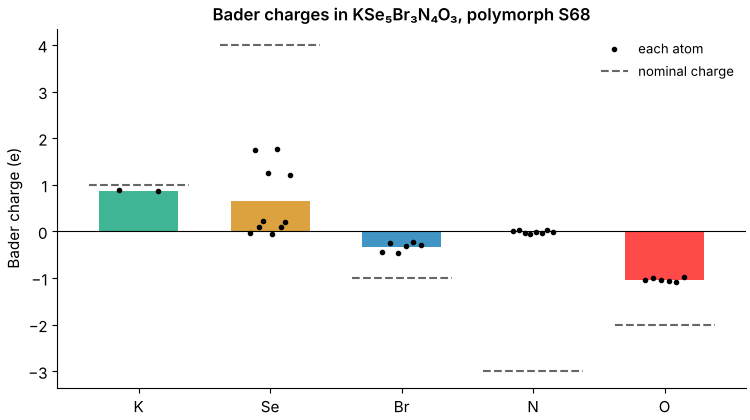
The Bader charge of each atom (dots) and each element's mean (bars), with the assumed nominal charges (dashed).

Neighbours are pairs with no third atom in the sphere that they span, and within 1.2 times either atom's nearest distance, with each distance scaled by the two covalent radii. A contact with under a fifth of the density of the densest one between the same elements is left out, as is one whose line dips twice. Along each pair's straight line the density of all electrons was interpolated, and its least value found. That lies close to the bond critical point of an unbent bond. It is low where closed shells touch, and higher where electrons are shared. Its place divides the distance into two radii.

| Pair | Distance (Å) | In the cell | Least density (e/Å³) | First radius (Å) | Second radius (Å) |
| --- | --- | --- | --- | --- | --- |
| N5–N8 | 1.097 | 1 | 4.809 | 0.55 | 0.55 |
| N6–N7 | 1.097 | 1 | 4.810 | 0.55 | 0.55 |
| N1–N4 | 1.098 | 1 | 4.805 | 0.55 | 0.55 |
| N2–N3 | 1.098 | 1 | 4.810 | 0.55 | 0.55 |
| Se5–O2 | 1.637 | 1 | 1.620 | 0.79 | 0.85 |
| Se2–O3 | 1.641 | 1 | 1.613 | 0.79 | 0.85 |
| Se7–O5 | 1.643 | 1 | 1.608 | 0.79 | 0.85 |
| Se2–O1 | 1.647 | 1 | 1.592 | 0.79 | 0.86 |
| Se7–O4 | 1.649 | 1 | 1.588 | 0.79 | 0.86 |
| Se10–O6 | 1.652 | 1 | 1.575 | 0.79 | 0.86 |
| Se8–Se9 | 2.301 | 1 | 0.749 | 1.15 | 1.15 |
| Se3–Se4 | 2.306 | 1 | 0.744 | 1.15 | 1.15 |
| Se1–Se3 | 2.317 | 1 | 0.725 | 1.16 | 1.16 |
| Se6–Se8 | 2.331 | 1 | 0.705 | 1.17 | 1.17 |
| Se5–Se6 | 2.446 | 1 | 0.617 | 1.22 | 1.22 |
| Se1–Se10 | 2.450 | 1 | 0.616 | 1.23 | 1.23 |
| Se9–Br5 | 2.364 | 1 | 0.656 | 1.13 | 1.23 |
| Se4–Br2 | 2.369 | 1 | 0.647 | 1.14 | 1.23 |
| Se5–Br4 | 2.451 | 1 | 0.577 | 1.18 | 1.27 |
| Se10–Br6 | 2.472 | 1 | 0.558 | 1.19 | 1.29 |
| Se7–Br1 | 2.559 | 1 | 0.473 | 1.23 | 1.33 |
| Se2–Br3 | 2.643 | 1 | 0.403 | 1.27 | 1.37 |
| K2–O4 | 2.602 | 1 | 0.145 | 1.33 | 1.27 |
| K1–O5 | 2.603 | 1 | 0.139 | 1.33 | 1.28 |
| K2–O5 | 2.645 | 1 | 0.131 | 1.35 | 1.30 |
| K1–O2 | 2.647 | 1 | 0.123 | 1.35 | 1.30 |
| K2–O3 | 2.667 | 1 | 0.124 | 1.36 | 1.31 |
| K1–O1 | 2.704 | 1 | 0.113 | 1.38 | 1.32 |
| K2–O2 | 2.865 | 1 | 0.082 | 1.46 | 1.40 |
| K2–O6 | 2.912 | 1 | 0.073 | 1.49 | 1.43 |
| K2–Br6 | 3.275 | 1 | 0.072 | 1.51 | 1.77 |
| K1–Br3 | 3.292 | 1 | 0.070 | 1.51 | 1.78 |
| K2–Br3 | 3.318 | 1 | 0.068 | 1.53 | 1.79 |
| K1–Br4 | 3.474 | 1 | 0.048 | 1.56 | 1.91 |
| K1–Br1 | 3.561 | 1 | 0.041 | 1.60 | 1.96 |
| K2–N6 | 3.051 | 1 | 0.052 | 1.53 | 1.53 |
| K1–Se1 | 3.610 | 1 | 0.035 | 1.66 | 1.95 |

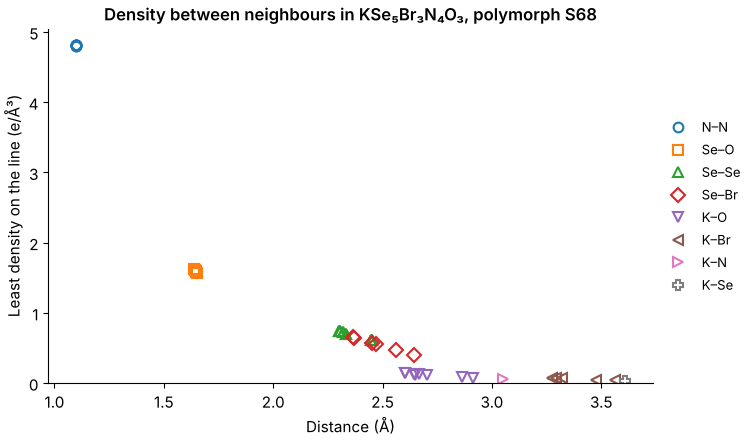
The least electron density on the straight line between each pair of neighbours, against their distance.

This is the density in e/Å³ along the densest contact of each pair of elements, against the share of the way from the first atom to the second.

| Share | N–N, 1.10 Å | Se–O, 1.64 Å | Se–Se, 2.30 Å | Se–Br, 2.36 Å | K–O, 2.60 Å | K–Br, 3.27 Å | K–N, 3.05 Å | K–Se, 3.61 Å |
| --- | --- | --- | --- | --- | --- | --- | --- | --- |
| 0.15 | 23.9 | 82.3 | 31 | 27.9 | 5.16 | 3.91 | 4.23 | 3.44 |
| 0.20 | 9.44 | 37.8 | 8.44 | 7.35 | 3.62 | 2.3 | 2.74 | 1.73 |
| 0.25 | 6.04 | 15 | 2.81 | 2.43 | 2.33 | 1.09 | 1.43 | 0.716 |
| 0.30 | 5.24 | 6.12 | 1.45 | 1.25 | 1.3 | 0.473 | 0.666 | 0.277 |
| 0.35 | 5.03 | 2.99 | 1.04 | 0.887 | 0.677 | 0.205 | 0.298 | 0.109 |
| 0.40 | 4.92 | 1.96 | 0.871 | 0.733 | 0.351 | 0.102 | 0.135 | 0.0502 |
| 0.45 | 4.84 | 1.65 | 0.779 | 0.665 | 0.199 | 0.0727 | 0.0703 | 0.0351 |
| 0.50 | 4.81 | 1.64 | 0.749 | 0.662 | 0.147 | 0.0849 | 0.0525 | 0.0417 |
| 0.55 | 4.83 | 1.79 | 0.778 | 0.726 | 0.162 | 0.132 | 0.0651 | 0.067 |
| 0.60 | 4.91 | 2.09 | 0.868 | 0.859 | 0.244 | 0.226 | 0.111 | 0.12 |
| 0.65 | 5.03 | 2.54 | 1.04 | 1.07 | 0.421 | 0.394 | 0.212 | 0.22 |
| 0.70 | 5.23 | 3.21 | 1.45 | 1.44 | 0.777 | 0.68 | 0.418 | 0.4 |
| 0.75 | 6.03 | 4.11 | 2.81 | 2.42 | 1.48 | 1.13 | 0.84 | 0.711 |
| 0.80 | 9.45 | 5.19 | 8.44 | 6.68 | 2.76 | 1.92 | 1.65 | 1.3 |
| 0.85 | 23.7 | 7.15 | 31 | 26.8 | 4.87 | 5.64 | 2.98 | 3.82 |

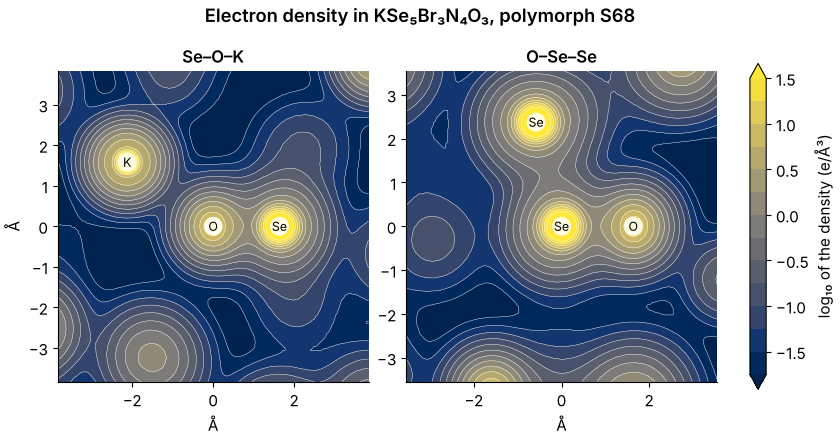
The density of all electrons in planes through Se–O–K and O–Se–Se, with contours a quarter of a decade apart. Atoms within 0.35 Å of a plane are labelled.

The electron localisation function, ELF, is near 1 where electrons pair, 0.5 in a uniform gas, and near 0 between closed shells. It was found from the smooth valence orbitals on a grid of 40×64×80 points, so it is only qualitative near a nucleus, and means nothing inside the cores. These are its values along the same lines.

| Share | N–N | Se–O | Se–Se | Se–Br | K–O | K–Br | K–N | K–Se |
| --- | --- | --- | --- | --- | --- | --- | --- | --- |
| 0.25 | 0.51 | 0.56 | 0.69 | 0.64 | 0.87 | 0.85 | 0.87 | 0.83 |
| 0.30 | 0.64 | 0.62 | 0.75 | 0.69 | 0.85 | 0.74 | 0.82 | 0.66 |
| 0.35 | 0.75 | 0.67 | 0.78 | 0.71 | 0.76 | 0.37 | 0.66 | 0.25 |
| 0.40 | 0.83 | 0.71 | 0.78 | 0.72 | 0.43 | 0.06 | 0.26 | 0.03 |
| 0.45 | 0.86 | 0.73 | 0.77 | 0.71 | 0.12 | 0.03 | 0.04 | 0.02 |
| 0.50 | 0.87 | 0.75 | 0.77 | 0.72 | 0.04 | 0.10 | 0.02 | 0.05 |
| 0.55 | 0.86 | 0.77 | 0.77 | 0.74 | 0.07 | 0.49 | 0.04 | 0.33 |
| 0.60 | 0.82 | 0.77 | 0.78 | 0.76 | 0.34 | 0.79 | 0.49 | 0.69 |
| 0.65 | 0.76 | 0.76 | 0.77 | 0.76 | 0.68 | 0.88 | 0.87 | 0.83 |
| 0.70 | 0.66 | 0.72 | 0.74 | 0.74 | 0.83 | 0.91 | 0.94 | 0.89 |
| 0.75 | 0.51 | 0.63 | 0.69 | 0.68 | 0.87 | 0.91 | 0.96 | 0.91 |

| Pair | Mean ELF where the density is least |
| --- | --- |
| N–N | 0.87 |
| Se–O | 0.75 |
| Se–Se | 0.77 |
| Se–Br | 0.65 |
| K–O | 0.03 |
| K–Br | 0.03 |
| K–N | 0.02 |
| K–Se | 0.02 |

Its maxima above 0.6 that lie over 0.45 Å from every nucleus mark bonding pairs, lone pairs, or the closed outer shell of an anion or a cation. One this close to a heavy atom can lie inside its core. In a void with almost no density the function is unreliable. Those over 0.5 Å beyond the nearest atom's covalent radius aren't listed. This is the highest beside each site.

| Nearest site | ELF | Fractional position | Distance (Å) | Next nearest | Its distance (Å) |
| --- | --- | --- | --- | --- | --- |
| Se7 | 0.98 | 0.950 0.938 0.462 | 0.82 | O5 | 2.17 |
| Se2 | 0.98 | 0.400 0.500 0.475 | 0.92 | O3 | 2.23 |
| Se4 | 0.97 | 0.550 0.422 0.925 | 0.91 | Br2 | 2.63 |
| Se10 | 0.97 | 0.975 0.625 0.688 | 0.86 | O6 | 2.19 |
| Se5 | 0.97 | 0.750 0.891 0.775 | 0.83 | O4 | 2.17 |
| N2 | 0.97 | 0.075 0.250 0.362 | 0.71 | N3 | 1.81 |
| N7 | 0.97 | 0.500 0.922 0.262 | 0.65 | N6 | 1.75 |
| N1 | 0.97 | 0.800 0.047 0.275 | 0.68 | N4 | 1.78 |
| N5 | 0.97 | 0.525 0.594 0.325 | 0.68 | N8 | 1.78 |
| N3 | 0.97 | 0.150 0.469 0.375 | 0.69 | N2 | 1.79 |
| N6 | 0.97 | 0.525 0.875 0.450 | 0.69 | N7 | 1.79 |
| N8 | 0.97 | 0.700 0.469 0.188 | 0.71 | N5 | 1.80 |
| N4 | 0.96 | 0.100 0.141 0.225 | 0.63 | N1 | 1.73 |
| Se9 | 0.96 | 0.075 0.859 0.988 | 0.94 | Se8 | 2.64 |
| Se8 | 0.96 | 0.325 0.969 0.112 | 0.92 | Se6 | 2.63 |
| Se3 | 0.95 | 0.925 0.312 0.062 | 0.94 | N4 | 2.63 |
| Se1 | 0.95 | 0.225 0.344 0.875 | 0.89 | Se3 | 2.65 |
| Se6 | 0.95 | 0.550 0.750 0.988 | 0.90 | Se5 | 2.67 |
| Br2 | 0.93 | 0.425 0.281 0.162 | 0.84 | Se4 | 2.72 |
| Br5 | 0.92 | 0.125 0.656 0.175 | 0.87 | Se9 | 2.72 |
| Br6 | 0.92 | 0.125 0.656 0.900 | 0.84 | Se10 | 2.71 |
| Br4 | 0.92 | 0.575 0.203 0.825 | 0.84 | Se5 | 2.76 |
| Br1 | 0.91 | 0.600 0.203 0.425 | 0.79 | Se7 | 2.83 |
| Br3 | 0.91 | 0.775 0.562 0.525 | 0.87 | Se2 | 2.87 |
| O1 | 0.89 | 0.300 0.359 0.638 | 0.59 | Se2 | 1.90 |
| O3 | 0.89 | 0.275 0.719 0.500 | 0.60 | Se2 | 1.86 |
| O2 | 0.89 | 0.325 0.000 0.800 | 0.60 | Se5 | 2.01 |
| O6 | 0.88 | 0.700 0.609 0.850 | 0.60 | Se10 | 1.96 |
| O4 | 0.88 | 0.750 0.844 0.600 | 0.56 | Se7 | 1.86 |
| O5 | 0.88 | 0.125 0.047 0.538 | 0.59 | Se7 | 1.96 |
| K1 | 0.88 | 0.100 0.141 0.675 | 0.66 | O5 | 2.29 |
| K2 | 0.88 | 0.450 0.859 0.588 | 0.70 | O5 | 2.40 |

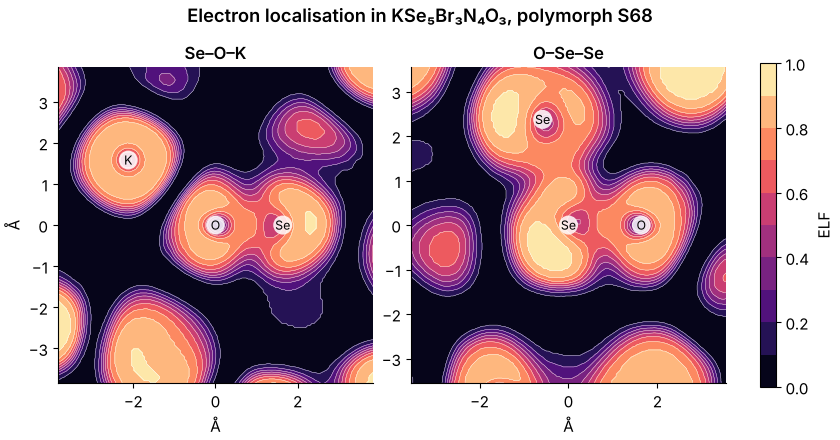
The electron localisation function of the valence electrons in planes through Se–O–K and O–Se–Se. Atoms within 0.35 Å of a plane are labelled, and values inside their cores mean nothing. Any specks or ragged edges where the density is low are numerical noise.

VASP averages an electron's electrostatic energy in the smooth density over a small sphere round each nucleus. Between atoms of one element, a lower energy tends to bind the core electrons more tightly. It isn't a core level, which also feels exchange and correlation, and the true shape of the atom's own shells inside its sphere. So calculated core levels can split by more or less. These are VASP's values in eV, with the atoms in order of atomic number.

```
 average (electrostatic) potential at core
       1-127.9101       2-128.1190       3-128.1388       4-127.8990       5-128.0791
       6-128.0908       7-128.0602       8-128.0841       9-123.7054      10-124.0427
      11-123.6081      12-123.4544      13-123.4028      14-124.1278      15 -84.7873
      16 -84.3741      17 -62.4505      18 -64.5717      19 -62.6434      20 -62.6393
      21 -64.6915      22 -62.3727      23 -64.4288      24 -62.6922      25 -62.7467
      26 -64.6674      27 -69.0997      28 -69.7844      29 -69.2905      30 -69.9059
      31 -69.8425      32 -70.0017
```

| Site | Energy at the core (eV) | Below the element's mean (eV) | Madelung potential of the Bader charges (V) | Of the nominal charges (V) |
| --- | --- | --- | --- | --- |
| K1 | -84.787 | +0.21 | -7.83 | -10.04 |
| K2 | -84.374 | -0.21 | -8.35 | -14.57 |
| Se1 | -62.450 | -0.94 | +0.63 | +31.67 |
| Se2 | -64.572 | +1.18 | -17.01 | -59.39 |
| Se3 | -62.643 | -0.75 | -0.64 | +18.71 |
| Se4 | -62.639 | -0.75 | -2.55 | +16.92 |
| Se5 | -64.692 | +1.30 | -12.51 | +8.41 |
| Se6 | -62.373 | -1.02 | +1.11 | +24.89 |
| Se7 | -64.429 | +1.04 | -18.02 | -68.18 |
| Se8 | -62.692 | -0.70 | -0.45 | +16.33 |
| Se9 | -62.747 | -0.64 | -1.56 | +12.38 |
| Se10 | -64.667 | +1.28 | -12.12 | +3.76 |
| Br1 | -69.100 | -0.55 | +4.31 | -30.06 |
| Br2 | -69.784 | +0.13 | +1.41 | +16.95 |
| Br3 | -69.290 | -0.36 | +4.44 | -3.47 |
| Br4 | -69.906 | +0.25 | +2.56 | +49.58 |
| Br5 | -69.843 | +0.19 | +1.60 | -3.73 |
| Br6 | -70.002 | +0.35 | +2.40 | +52.28 |
| N1 | -127.910 | -0.14 | +0.25 | -39.47 |
| N2 | -128.119 | +0.07 | -0.47 | -57.37 |
| N3 | -128.139 | +0.09 | +0.67 | -53.66 |
| N4 | -127.899 | -0.15 | +0.73 | -35.11 |
| N5 | -128.079 | +0.03 | +0.59 | -43.90 |
| N6 | -128.091 | +0.04 | +0.90 | -50.07 |
| N7 | -128.060 | +0.01 | -0.20 | -47.81 |
| N8 | -128.084 | +0.04 | -0.09 | -33.05 |
| O1 | -123.705 | -0.02 | +12.41 | +32.88 |
| O2 | -124.043 | +0.32 | +10.02 | +56.35 |
| O3 | -123.608 | -0.12 | +12.97 | +5.92 |
| O4 | -123.454 | -0.27 | +12.53 | +23.27 |
| O5 | -123.403 | -0.32 | +12.56 | +3.41 |
| O6 | -124.128 | +0.40 | +9.99 | +71.22 |

The Madelung potentials are Ewald sums over point charges at the other nuclei. A higher one binds electrons more tightly, but it leaves out the atom's own charge and the shapes of its neighbours, so it need not follow small shifts. Their energy, E = ½ Σ qV, is -2.92 eV per atom with the Bader charges and 9.55 with the nominal ones.

## Optical properties of KSe5Br3N4O3 in polymorph S68

It is one ordered structure, in space group P1.

#### Set-up

The cell has 32 atoms, and these vectors in Å, which fix the axes x, y and z and all fractional coordinates: a₁ = (6.6493, 0.0006, -0.0220); a₂ = (3.2748, 9.6689, -0.0345); a₃ = (2.0673, 3.4958, 12.7776). The ground state is that of r²SCAN+rVV10 in VASP, at 600 eV on a 3×2×2 mesh, with 196 valence electrons.

```
       N       E                     dE             d eps       ncg     rms          rms(c)
DAV:   1    -0.357156029745E+03   -0.35716E+03   -0.41604E+00  2616   0.128E+01    0.170E+00
DAV:   2    -0.357113891082E+03    0.42139E-01   -0.54790E-01  3072   0.455E+00    0.948E-01
DAV:   3    -0.357110512537E+03    0.33785E-02   -0.95434E-02  3032   0.126E+00    0.680E-01
DAV:   4    -0.357107188757E+03    0.33238E-02   -0.25350E-02  3552   0.127E+00    0.320E-01
DAV:   5    -0.357104381443E+03    0.28073E-02   -0.11177E-02  3168   0.637E-01    0.154E-01
DAV:   6    -0.357104220286E+03    0.16116E-03   -0.44528E-03  3280   0.309E-01    0.897E-02
DAV:   7    -0.357103797931E+03    0.42236E-03   -0.57537E-04  3128   0.159E-01    0.402E-02
DAV:   8    -0.357103619294E+03    0.17864E-03   -0.35772E-04  2904   0.969E-02    0.286E-02
DAV:   9    -0.357103582336E+03    0.36959E-04   -0.24231E-04  3272   0.724E-02    0.169E-02
DAV:  10    -0.357103590981E+03   -0.86452E-05   -0.83260E-05  2816   0.400E-02
   1 F= -.35710359E+03 E0= -.35710359E+03  d E =-.983624E-25
```

Its density was then held while many empty bands were found on other meshes. ε₂ is the sum of the squared dipoles of all the vertical transitions at each energy, integrated by tetrahedra, and ε₁ follows from it by the Kramers–Kronig relation. This treats electrons and holes as independent, so it has no excitons, no local fields and no transitions that need a phonon. These are the optical run's main settings.

```
ENCUT = 600
NBANDS = 332
ISMEAR = -5
SIGMA = 0.03
METAGGA = R2SCAN
LUSE_VDW = True
BPARAM = 11.95
CPARAM = 0.0093
ICHARG = 11
LOPTICS = True
OMEGAMAX = 120
NEDOS = 12001
CSHIFT = 1e-06
```

#### Convergence

On the 4×2×2 mesh VASP's real part begins with the static tensor:

```
  frequency dependent      REAL DIELECTRIC FUNCTION (independent particle, no local field effects) density-density
     E(ev)        X           Y           Z          XY          YZ          ZX
    0.000000    4.826597    4.282390    4.029917    0.197113   -0.273249   -0.120389
```

On the 5×3×3 mesh VASP's real part begins with the static tensor:

```
  frequency dependent      REAL DIELECTRIC FUNCTION (independent particle, no local field effects) density-density
     E(ev)        X           Y           Z          XY          YZ          ZX
    0.000000    4.846360    4.298495    4.051828    0.193634   -0.275314   -0.123210
```

| Mesh | Distinct points | Bands | Complete to (eV) | Least direct gap (eV) | ε₁(0) along x | Along y | Along z | Mean |
| --- | --- | --- | --- | --- | --- | --- | --- | --- |
| 4×2×2 | 12 | 336 | 24.51 | 1.397 | 4.827 | 4.282 | 4.030 | 4.380 |
| 5×3×3 | 23 | 336 | 24.53 | 1.397 | 4.846 | 4.298 | 4.052 | 4.399 |

A run is complete up to its top band's lowest level, measured from the valence top. VASP rounds the number of bands up to suit its processors, so two meshes can have unlike numbers. The finer mesh is the one used from here on. As a check, the static limit was also summed directly from the dipoles at the mesh's points, as ε = 1 + (8π e²/V) Σ w r²/ΔE, where r² is the squared dipole as a mean over x, y and z, with e² = 14.400 eV Å, V = 822.46 Å³ and w each point's weight with its spins. That gives 4.378, against 4.399 from VASP. Up to 22 eV, where both runs are complete, this sum is 4.318 on the coarser mesh and 4.316 on the finer. The table shows how this sum and the oscillator strengths build up with the transitions' energy.

| Up to (eV) | ε₁(0) so far | Electrons' worth of strength |
| --- | --- | --- |
| 2 | 1.079 | 0.15 |
| 3 | 1.453 | 1.75 |
| 4 | 2.070 | 6.24 |
| 5 | 2.559 | 12.07 |
| 6 | 2.784 | 16.05 |
| 7 | 2.995 | 21.48 |
| 8 | 3.220 | 28.97 |
| 9 | 3.395 | 36.50 |
| 10 | 3.568 | 45.88 |
| 12 | 3.906 | 69.53 |
| 14 | 4.086 | 87.30 |
| 16 | 4.181 | 99.92 |
| 18 | 4.241 | 110.24 |
| 20 | 4.280 | 118.55 |
| 22 | 4.316 | 127.98 |
| 24 | 4.344 | 136.97 |
| 26 | 4.361 | 143.07 |
| 28 | 4.370 | 146.97 |
| 30 | 4.375 | 149.53 |
| all | 4.378 | 152.02 |

A complete set of bands would give about the cell's 196 electrons, so 44 are missing, all in transitions above 24.53 eV. One electron's strength at the energy ΔE adds (4π e² ħ²/mV)/ΔE² = 1.68 eV²/ΔE² to the static permittivity. So the permittivity here is too low, by at most 44 × 1.68/24.53² = 0.12, and by less as far as those transitions lie higher.

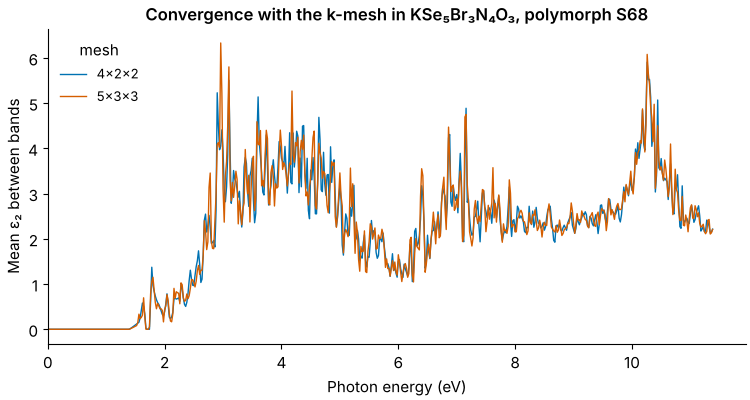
The mean ε₂ of transitions between bands on each k-mesh, as calculated, with no shift and no further smoothing.

#### The gap

The band edges were sought on the finer mesh and in a further run at the held density, at Γ and at the band edges' own points. These are VASP's levels in eV round the gap, where the edges and the least direct gap lie.

```
 k-point     2 :       0.0000    0.0000   -0.5000
  band No.  band energies     occupation
     97      -0.2432      2.00000
     98       0.1172      2.00000
     99       1.5143      0.00000
    100       2.1001      0.00000
 k-point     3 :       0.0000    0.0000    0.0000
  band No.  band energies     occupation
     97      -0.2459      2.00000
     98       0.1156      2.00000
     99       1.5131      0.00000
    100       2.1001      0.00000
```

So r²SCAN+rVV10 has the valence top at (0, 0, -0.5) and the conduction bottom at Γ, and its gap is 1.5131 − 0.1172 = 1.396 eV. The least direct gap is 1.397 eV, at (0, 0, -0.5).

A semilocal functional tends to make gaps too narrow, so the levels were calculated again in the hybrid HSE06. A gap needs fewer k-points than a spectrum does. It was run at 500 eV on a 3×2×2 mesh, with the band edges' own points added at no weight where the mesh lacks them. r²SCAN was run first with the same settings and no rVV10, to give the starting orbitals and a gap to compare with.

```
 k-point     5 :       0.0000    0.0000    0.5000
  band No.  band energies     occupation
     97      -0.2335      2.00000
     98       0.1253      2.00000
     99       1.5293      0.00000
    100       2.1136      0.00000
 k-point     1 :       0.0000    0.0000    0.0000
  band No.  band energies     occupation
     97      -0.2361      2.00000
     98       0.1237      2.00000
     99       1.5280      0.00000
    100       2.1137      0.00000
```

Its gap is 1.5280 − 0.1253 = 1.403 eV, and its least direct gap among these few points 1.404 eV. The hybrid then took these settings and cycles.

```
ENCUT = 500
NBANDS = 116
GGA = PE
LHFCALC = True
HFSCREEN = 0.20787
PRECFOCK = Fast
```

```
       N       E                     dE             d eps       ncg     rms          rms(c)
DAV:   1    -0.202298891804E+03   -0.20230E+03   -0.28253E+00  1960   0.752E+00    0.131E+00
DAV:   2    -0.202361134448E+03   -0.62243E-01   -0.44000E-01  3052   0.304E+00    0.122E+00
DAV:   3    -0.202356419174E+03    0.47153E-02   -0.35639E-02  2840   0.735E-01    0.938E-01
DAV:   4    -0.202352919176E+03    0.35000E-02   -0.12389E-02  2772   0.382E-01    0.722E-01
DAV:   5    -0.202351386722E+03    0.15325E-02   -0.29290E-03  2088   0.223E-01    0.542E-01
DAV:   6    -0.202350453477E+03    0.93325E-03   -0.75524E-04  1248   0.214E-01    0.403E-01
DAV:   7    -0.202350005649E+03    0.44783E-03   -0.10273E-03  1376   0.180E-01    0.297E-01
DAV:   8    -0.202349818986E+03    0.18666E-03   -0.65480E-04  1148   0.199E-01
   1 F= -.20234982E+03 E0= -.20234982E+03  d E =-.183289E-16
```

These are its levels at every point that was run.

```
 k-point     1 :       0.0000    0.0000    0.0000
  band No.  band energies     occupation
     97      -0.6514      2.00000
     98      -0.2628      2.00000
     99       1.8401      0.00000
    100       2.4707      0.00000
 k-point     2 :       0.3333    0.0000    0.0000
  band No.  band energies     occupation
     97      -0.5739      2.00000
     98      -0.3567      2.00000
     99       1.9899      0.00000
    100       2.4717      0.00000
 k-point     3 :       0.0000    0.5000    0.0000
  band No.  band energies     occupation
     97      -0.6102      2.00000
     98      -0.4521      2.00000
     99       1.8981      0.00000
    100       2.4570      0.00000
 k-point     4 :       0.3333    0.5000    0.0000
  band No.  band energies     occupation
     97      -0.6335      2.00000
     98      -0.3236      2.00000
     99       2.0504      0.00000
    100       2.4424      0.00000
 k-point     5 :       0.0000    0.0000    0.5000
  band No.  band energies     occupation
     97      -0.6485      2.00000
     98      -0.2614      2.00000
     99       1.8411      0.00000
    100       2.4703      0.00000
 k-point     6 :       0.3333    0.0000    0.5000
  band No.  band energies     occupation
     97      -0.5737      2.00000
     98      -0.3560      2.00000
     99       1.9914      0.00000
    100       2.4715      0.00000
 k-point     7 :       0.0000    0.5000    0.5000
  band No.  band energies     occupation
     97      -0.6103      2.00000
     98      -0.4533      2.00000
     99       1.8997      0.00000
    100       2.4573      0.00000
 k-point     8 :       0.3333    0.5000    0.5000
  band No.  band energies     occupation
     97      -0.6328      2.00000
     98      -0.3248      2.00000
     99       2.0527      0.00000
    100       2.4328      0.00000
```

The valence top lies at (0, 0, 0.5) and the conduction bottom at Γ, so the gap is 1.8401 − (-0.2614) = 2.102 eV. Among these points the least direct gap is 2.103 eV, at (0, 0, 0.5). At the same settings the hybrid thus changes the gap by +0.699 eV. Those settings, with no rVV10, a lower cutoff and fewer points, take the gap from r²SCAN+rVV10's 1.396 to 1.403 eV, which no error bar here covers. Against the gap of the spectrum's own bands, HSE06's lies 2.1015 − 1.3959 = 0.7056 eV higher. Moving all their empty levels up by that puts their least direct gap at 1.397 + 0.706 = 2.10 eV.

For an error bar both were run again on a 2×2×1 mesh. First r²SCAN, then HSE06:

```
 k-point     5 :       0.0000    0.0000   -0.5000
  band No.  band energies     occupation
     97      -0.2429      2.00000
     98       0.1269      2.00000
     99       1.5304      0.00000
    100       2.1160      0.00000
 k-point     1 :       0.0000    0.0000    0.0000
  band No.  band energies     occupation
     97      -0.2455      2.00000
     98       0.1254      2.00000
     99       1.5291      0.00000
    100       2.1161      0.00000
```

```
 k-point     5 :       0.0000    0.0000   -0.5000
  band No.  band energies     occupation
     97      -0.6555      2.00000
     98      -0.2621      2.00000
     99       1.8442      0.00000
    100       2.4732      0.00000
 k-point     1 :       0.0000    0.0000    0.0000
  band No.  band energies     occupation
     97      -0.6588      2.00000
     98      -0.2637      2.00000
     99       1.8436      0.00000
    100       2.4737      0.00000
```

Here the gaps are 1.5291 − 0.1269 = 1.402 eV and 1.8436 − (-0.2621) = 2.106 eV, so the hybrid's change is +0.704 eV. HSE06's gaps on the two meshes differ by |2.1015 − 2.1057| = 0.0042 eV.

Heavy atoms' orbitals make up part of the band edges, so r²SCAN was also run with spinors and spin–orbit coupling, self-consistently on a 2×2×1 mesh with the band edges' own points added. Without the coupling it gave edges that are already printed above. These are the edges with it, where each level holds one electron.

```
 k-point     5 :       0.0000    0.0000   -0.5000
  band No.  band energies     occupation
    193      -0.2226      1.00000
    194      -0.2225      1.00000
    195       0.1398      1.00000
    196       0.1398      1.00000
    197       1.5349      0.00000
    198       1.5349      0.00000
    199       2.1150      0.00000
    200       2.1150      0.00000
 k-point     1 :       0.0000    0.0000    0.0000
  band No.  band energies     occupation
    193      -0.2252      1.00000
    194      -0.2251      1.00000
    195       0.1382      1.00000
    196       0.1383      1.00000
    197       1.5337      0.00000
    198       1.5337      0.00000
    199       2.1149      0.00000
    200       2.1149      0.00000
```

The gap goes from 1.5291 − 0.1269 = 1.402 eV to 1.5337 − 0.1398 = 1.394 eV, a change of -0.008 eV. Added to HSE06's gap, that gives 2.09 eV. The spectrum below leaves the coupling out.

#### Which transitions are allowed

A transition's oscillator strength along an axis is f = ΔE |r|² / (ħ²/2m), with r the dipole between its two states, read from VASP's file WAVEDER. It is added up over degenerate levels, for one spin. ħ²/2m is 3.810 eV Å². Here and below, physical constants are CODATA's. V1 is the highest filled band and C1 the lowest empty one. Here a transition counts as allowed if f reaches 0.05 along some axis, as forbidden if it stays under 0.001, and as weak in between. These are the lowest at the points of the further run, among those from at most the 11 highest filled bands to at most the 7 lowest empty ones, with r²SCAN+rVV10's own energies.

At (0, 0, 0.333):

| ΔE (eV) | From | To | r² along x, y, z (Å²) | f along x | f along y | f along z | Kind |
| --- | --- | --- | --- | --- | --- | --- | --- |
| 1.397 | V1 (Se p 74% and Br p 21%) | C1 (Se p 51%, Br p 26% and O p 14%) | 0.0002, 0.0604, 0.0310 | 0.0001 | 0.0221 | 0.0114 | weak |
| 1.758 | V2 (Se p 64% and Br p 30%) | C1 (Se p 51%, Br p 26% and O p 14%) | 0.3249, 0.3352, 0.0437 | 0.1499 | 0.1547 | 0.0202 | allowed |
| 1.954 | V3 (Se p 76% and Br p 12%) | C1 (Se p 51%, Br p 26% and O p 14%) | 0.1337, 0.0037, 0.0019 | 0.0685 | 0.0019 | 0.0010 | allowed |
| 1.983 | V1 (Se p 74% and Br p 21%) | C2 (Se p 50%, Br p 24% and O p 17%) | 0.0001, 0.0356, 0.0196 | 0.0001 | 0.0185 | 0.0102 | weak |
| 2.147 | V4 (Se p 67% and Br p 20%) | C1 (Se p 51%, Br p 26% and O p 14%) | 0.0039, 0.0568, 0.1020 | 0.0022 | 0.0320 | 0.0575 | allowed |
| 2.166 | V1 (Se p 74% and Br p 21%) | C3 (Se p 50%, Br p 23% and O p 17%) | 0.0066, 0.0000, 0.0106 | 0.0037 | 0.0000 | 0.0060 | weak |
| 2.201 | V5 (Se p 56%, Br p 20% and O p 19%) | C1 (Se p 51%, Br p 26% and O p 14%) | 0.3810, 0.1630, 0.0135 | 0.2201 | 0.0941 | 0.0078 | allowed |
| 2.224 | V1 (Se p 74% and Br p 21%) | C4 (Se p 53% and Br p 31%) | 0.0241, 0.0033, 0.0053 | 0.0141 | 0.0019 | 0.0031 | weak |
| 2.344 | V2 (Se p 64% and Br p 30%) | C2 (Se p 50%, Br p 24% and O p 17%) | 0.0122, 0.0001, 0.0200 | 0.0075 | 0.0001 | 0.0123 | weak |
| 2.391 | V1 (Se p 74% and Br p 21%) | C5 (Se p 62% and Br p 18%) | 0.1184, 0.0741, 0.0098 | 0.0743 | 0.0465 | 0.0061 | allowed |
| 2.499 | V6 (Se p 44%, Br p 28% and O p 19%) | C1 (Se p 51%, Br p 26% and O p 14%) | 0.0967, 0.0734, 0.0456 | 0.0634 | 0.0482 | 0.0299 | allowed |
| 2.527 | V2 (Se p 64% and Br p 30%) | C3 (Se p 50%, Br p 23% and O p 17%) | 0.0162, 0.0358, 0.0025 | 0.0107 | 0.0238 | 0.0017 | weak |

At (0, 0, -0.5):

| ΔE (eV) | From | To | r² along x, y, z (Å²) | f along x | f along y | f along z | Kind |
| --- | --- | --- | --- | --- | --- | --- | --- |
| 1.397 | V1 (Se p 74% and Br p 21%) | C1 (Se p 51%, Br p 26% and O p 14%) | 0.0003, 0.0598, 0.0305 | 0.0001 | 0.0219 | 0.0112 | weak |
| 1.758 | V2 (Se p 64% and Br p 30%) | C1 (Se p 51%, Br p 26% and O p 14%) | 0.3341, 0.3338, 0.0440 | 0.1541 | 0.1540 | 0.0203 | allowed |
| 1.954 | V3 (Se p 76% and Br p 12%) | C1 (Se p 51%, Br p 26% and O p 14%) | 0.1295, 0.0037, 0.0026 | 0.0664 | 0.0019 | 0.0013 | allowed |
| 1.983 | V1 (Se p 74% and Br p 21%) | C2 (Se p 50%, Br p 23% and O p 17%) | 0.0000, 0.0357, 0.0205 | 0.0000 | 0.0186 | 0.0107 | weak |
| 2.149 | V4 (Se p 67% and Br p 20%) | C1 (Se p 51%, Br p 26% and O p 14%) | 0.0043, 0.0608, 0.1033 | 0.0024 | 0.0343 | 0.0583 | allowed |
| 2.170 | V1 (Se p 74% and Br p 21%) | C3 (Se p 49%, Br p 22% and O p 18%) | 0.0096, 0.0000, 0.0089 | 0.0055 | 0.0000 | 0.0050 | weak |
| 2.202 | V5 (Se p 56%, O p 19% and Br p 19%) | C1 (Se p 51%, Br p 26% and O p 14%) | 0.3832, 0.1583, 0.0104 | 0.2215 | 0.0915 | 0.0060 | allowed |
| 2.221 | V1 (Se p 74% and Br p 21%) | C4 (Se p 53% and Br p 31%) | 0.0193, 0.0033, 0.0070 | 0.0112 | 0.0019 | 0.0041 | weak |
| 2.343 | V2 (Se p 64% and Br p 30%) | C2 (Se p 50%, Br p 23% and O p 17%) | 0.0100, 0.0001, 0.0189 | 0.0062 | 0.0001 | 0.0116 | weak |
| 2.389 | V1 (Se p 74% and Br p 21%) | C5 (Se p 62% and Br p 19%) | 0.1272, 0.0753, 0.0101 | 0.0797 | 0.0472 | 0.0063 | allowed |
| 2.499 | V6 (Se p 44%, Br p 28% and O p 19%) | C1 (Se p 51%, Br p 26% and O p 14%) | 0.0947, 0.0731, 0.0432 | 0.0621 | 0.0479 | 0.0283 | allowed |
| 2.531 | V2 (Se p 64% and Br p 30%) | C3 (Se p 49%, Br p 22% and O p 18%) | 0.0103, 0.0375, 0.0018 | 0.0068 | 0.0249 | 0.0012 | weak |

At Γ:

| ΔE (eV) | From | To | r² along x, y, z (Å²) | f along x | f along y | f along z | Kind |
| --- | --- | --- | --- | --- | --- | --- | --- |
| 1.397 | V1 (Se p 74% and Br p 21%) | C1 (Se p 51%, Br p 26% and O p 14%) | 0.0000, 0.0623, 0.0323 | 0.0000 | 0.0228 | 0.0118 | weak |
| 1.759 | V2 (Se p 64% and Br p 30%) | C1 (Se p 51%, Br p 26% and O p 14%) | 0.2970, 0.3394, 0.0430 | 0.1371 | 0.1567 | 0.0199 | allowed |
| 1.954 | V3 (Se p 76% and Br p 12%) | C1 (Se p 51%, Br p 26% and O p 14%) | 0.1461, 0.0035, 0.0002 | 0.0749 | 0.0018 | 0.0001 | allowed |
| 1.984 | V1 (Se p 74% and Br p 21%) | C2 (Se p 50%, Br p 24% and O p 16%) | 0.0004, 0.0356, 0.0172 | 0.0002 | 0.0185 | 0.0090 | weak |
| 2.142 | V4 (Se p 65% and Br p 20%) | C1 (Se p 51%, Br p 26% and O p 14%) | 0.0017, 0.0442, 0.0971 | 0.0010 | 0.0249 | 0.0546 | allowed |
| 2.156 | V1 (Se p 74% and Br p 21%) | C3 (Se p 50%, Br p 23% and O p 16%) | 0.0010, 0.0000, 0.0144 | 0.0006 | 0.0000 | 0.0081 | weak |
| 2.198 | V5 (Se p 57%, Br p 20% and O p 18%) | C1 (Se p 51%, Br p 26% and O p 14%) | 0.3755, 0.1772, 0.0248 | 0.2166 | 0.1022 | 0.0143 | allowed |
| 2.231 | V1 (Se p 74% and Br p 21%) | C4 (Se p 52% and Br p 31%) | 0.0340, 0.0033, 0.0016 | 0.0199 | 0.0019 | 0.0009 | weak |
| 2.346 | V2 (Se p 64% and Br p 30%) | C2 (Se p 50%, Br p 24% and O p 16%) | 0.0185, 0.0002, 0.0233 | 0.0114 | 0.0001 | 0.0144 | weak |
| 2.398 | V1 (Se p 74% and Br p 21%) | C5 (Se p 63% and Br p 18%) | 0.0930, 0.0707, 0.0087 | 0.0585 | 0.0445 | 0.0055 | allowed |
| 2.498 | V6 (Se p 43%, Br p 29% and O p 19%) | C1 (Se p 51%, Br p 26% and O p 14%) | 0.1026, 0.0743, 0.0534 | 0.0672 | 0.0487 | 0.0350 | allowed |
| 2.517 | V2 (Se p 64% and Br p 30%) | C3 (Se p 50%, Br p 23% and O p 16%) | 0.0274, 0.0322, 0.0028 | 0.0181 | 0.0213 | 0.0018 | weak |

The lowest transition, at (0, 0, 0.333), goes from Se p 74% and Br p 21% to Se p 51%, Br p 26% and O p 14%. It is weak, with f = 0.022 along y. The lowest allowed one at the points listed lies 0.361 eV higher, at (0, 0, 0.333).

#### The spectrum

These are rows of VASP's imaginary part, every 0.1 eV and then every 0.5, on the 5×3×3 mesh, from just under the gap, before any shift.

```
  frequency dependent IMAGINARY DIELECTRIC FUNCTION (independent particle, no local field effects) density-density
     E(ev)      X         Y         Z        XY        YZ        ZX
    1.100000    0.000000    0.000000    0.000000    0.000000    0.000000    0.000000
    1.200000    0.000000    0.000000    0.000000    0.000000    0.000000    0.000000
    1.300000    0.000000    0.000000    0.000000    0.000000    0.000000    0.000000
    1.400000    0.001159    0.002255    0.001850    0.000086   -0.001452    0.000838
    1.500000    0.056860    0.074219    0.071014    0.005371   -0.045255    0.039645
    1.600000    0.371643    0.162863    0.247972    0.026440   -0.051717    0.139737
    1.700000    0.000000    0.000000    0.000000    0.000000    0.000000    0.000000
    1.800000    1.733311    1.574464    0.409152    1.583144    0.746157    0.771690
    1.900000    0.608219    0.678853    0.265492    0.387576    0.348159    0.179343
    2.000000    0.544539    0.750348    0.179904    0.332876    0.177022    0.123265
    2.100000    0.100607    0.264452    0.096420   -0.017639   -0.114597    0.033980
    2.200000    0.369047    1.299792    0.693160   -0.155290   -0.409610    0.212090
    2.300000    1.649029    0.697284    0.614259    0.185883   -0.109452    0.020596
    2.400000    0.625173    0.875077    0.485265    0.492265    0.181460    0.140328
    2.500000    0.988808    0.828594    1.097457    0.416683   -0.038778   -0.140170
    2.600000    0.824097    1.391306    1.157701    0.565413    0.260714    0.149344
    2.700000    2.031425    1.650168    2.920180    0.474645    0.344048    0.074249
    2.800000    3.096364    1.232165    1.269997    1.020601    0.260043    0.616175
    2.900000    5.796191    1.611851    4.844215    1.580304   -1.571206   -2.482914
    3.000000    4.920901    1.176736    2.890789    0.882758   -0.814333   -1.276796
    3.100000   11.448280    3.816941    2.744526    1.324999   -1.227795   -2.301897
    3.200000    4.446860    2.969254    2.101444   -0.571171    0.402829   -0.870655
    3.300000    4.468315    2.305989    1.292323    0.179959   -0.333273   -0.201053
    3.400000    4.443208    4.067407    2.670785   -0.564285   -0.526238    0.496939
    3.500000    4.714747    3.410642    2.134818    0.202648   -1.092784   -0.081528
    3.600000    4.005575    4.488809    2.641560   -0.185501   -1.104080    0.235973
    3.700000    3.580415    3.181926    2.220965   -0.680388   -0.232361   -0.052885
    3.800000    2.883948    2.335016    3.114004   -0.443209   -1.265552    0.115628
    3.900000    5.025555    2.004743    2.698793    0.154234   -0.527326    0.609438
    4.000000    6.015090    3.213483    2.798395    0.183335   -1.090765   -0.283673
    4.100000    4.197184    2.746454    2.263550   -0.433343    0.001687    0.045625
    4.200000    4.392559    3.886595    2.269996    0.243730   -1.308261    0.712816
    4.300000    3.655938    2.715707    2.082116   -0.263024   -1.191593    0.598558
    4.400000    4.336091    4.210711    2.243679    0.706622   -0.909937    0.293496
    4.500000    4.913749    2.422465    1.805308    0.422874   -0.071408    0.612102
    4.600000    2.398214    3.675474    1.901853   -0.271678   -1.236985    0.130524
    4.700000    4.227109    3.723967    1.524287    0.258046   -0.540744   -0.308293
    4.800000    2.745084    3.205790    1.422500    0.148710   -0.324681   -0.359938
    4.900000    3.956814    3.897417    3.332465   -0.321108   -1.328014    0.222993
    5.000000    4.195403    3.899795    2.757391    0.672905   -0.341082   -1.427589
    5.100000    3.169319    1.996159    1.408044   -0.116184   -0.317990   -0.612827
    5.200000    2.837847    3.020869    2.078756   -0.926507   -0.312341   -0.075993
    5.300000    2.935268    1.737759    1.747330   -0.110116   -0.577982   -0.048693
    5.400000    1.790878    1.261274    1.203820    0.011559   -0.152988    0.024593
    5.500000    1.987084    1.946249    1.548950    0.093817   -0.051380   -0.091828
    5.600000    2.243976    2.246412    2.142445    0.305195    0.195703   -0.107096
    5.700000    2.052983    1.753704    2.056221   -0.017857   -0.024169   -0.300342
    5.800000    1.426256    1.114921    2.480898    0.049657   -0.223916   -0.050967
    5.900000    1.089500    1.275912    2.254321    0.137696   -0.135978   -0.414763
    6.000000    0.985255    1.976022    2.022763   -0.021990   -0.310502   -0.160164
    6.100000    1.173205    1.526215    1.666324   -0.258843    0.243585   -0.325596
    6.200000    0.943199    1.811348    2.892609   -0.401606   -0.943500    0.251171
    6.300000    0.773165    2.314731    2.410849   -0.112889   -1.038502   -0.099293
    6.400000    2.087094    4.509254    4.347433    0.109666   -1.230011   -0.755495
    6.500000    0.998173    2.211758    1.670324    0.128016    0.354641   -0.123400
    6.600000    2.443858    3.449495    2.342098    0.032157   -0.107725   -0.625252
    6.700000    1.379270    2.581478    1.717238    0.352998    0.274154   -0.327144
    6.800000    2.666849    3.311087    2.106982    0.489375    0.036262   -0.457517
    6.900000    2.591133    3.188286    3.277877   -0.131263   -0.336296   -1.079731
    7.000000    2.957885    3.079302    2.589095    0.764469    0.101513    0.091605
    7.100000    1.646012    2.227245    1.316406   -0.198988   -0.072149   -0.178389
    7.200000    3.217357    2.280316    3.005266   -0.289063   -0.253500    0.123399
    7.300000    3.213759    2.607063    1.938343    0.046009   -0.189187   -0.060857
    7.400000    2.122249    2.736029    2.244341   -0.473002   -0.248402    0.187627
    7.500000    1.960546    3.004033    1.304417   -0.501705   -0.387394   -0.143721
    7.600000    2.621320    3.501731    2.311880   -0.037616    0.119507   -0.351731
    7.700000    2.834708    2.946617    2.350837    0.458963    0.112613   -0.088704
    7.800000    2.103544    2.658805    2.424406    0.404847   -0.375904   -0.250338
    7.900000    4.453056    2.336792    4.169611    0.396356   -0.581792    0.916651
    8.000000    2.588787    1.872676    1.788671    0.245857   -0.274124   -0.052414
    8.100000    2.986993    2.482773    2.434064    0.303521   -0.362794    0.090775
    8.200000    2.171068    1.917198    2.170609    0.059997   -0.273891    0.063636
    8.300000    2.831782    2.316692    2.104323   -0.013902   -0.360226    0.222304
    8.400000    2.392319    1.954585    2.162502    0.015299   -0.039729   -0.053886
    8.500000    2.668121    2.524962    2.092457   -0.346474    0.246369   -0.283472
    8.600000    2.851684    2.580754    2.296739   -0.247174   -0.118925   -0.049114
    8.700000    2.363071    2.338470    2.434497   -0.044715    0.204137   -0.108734
    8.800000    2.063363    1.922340    2.167896   -0.021559    0.181741   -0.405863
    8.900000    2.408044    2.340913    2.317234    0.146866   -0.115449   -0.182438
    9.000000    2.117642    2.593823    2.504850    0.321080    0.073971   -0.281759
    9.100000    2.343333    2.438492    2.529907    0.267763    0.284532   -0.182422
    9.200000    2.439985    2.410718    2.470066   -0.030341    0.264187   -0.408928
    9.300000    2.238845    2.544930    2.607879    0.111639   -0.068889   -0.237954
    9.400000    2.134870    2.802676    2.839674    0.020595   -0.130297   -0.226034
    9.500000    2.456719    2.733474    2.614795   -0.027909   -0.107632   -0.370489
    9.600000    2.959547    3.172918    2.741264   -0.330290    0.048330   -0.244189
    9.700000    2.564827    2.351995    2.432116    0.286608   -0.095758   -0.051217
    9.800000    3.141935    2.393406    2.530704    0.189254   -0.051507   -0.056170
    9.900000    4.355479    2.542807    3.188472    0.076047   -0.033429    0.152489
   10.000000    3.083496    2.937480    3.207750    0.092347    0.003615   -0.042398
   10.100000    2.795988    3.069697    6.079684   -0.088754    0.715989    0.226720
   10.200000    2.872132    3.605245    6.252475    0.462497    0.908195    0.476606
   10.300000    4.541388    6.994448    4.126888    1.093694    1.408526    0.408142
   10.400000    2.765705    3.181011    3.332769    0.292033    0.243789   -0.135242
   10.500000    4.166980    2.708523    3.888023    0.636824   -0.369511   -0.759975
   10.600000    2.929010    2.681969    4.030421    0.177488    0.225171   -0.224386
   10.700000    2.779426    2.085223    2.408073   -0.033492   -0.133850    0.005328
   10.800000    3.182388    2.293742    2.363509   -0.272332   -0.134463    0.162263
   10.900000    2.278435    2.197020    2.278026   -0.041603   -0.099178    0.301934
   11.000000    2.341562    2.640592    3.035221    0.129521   -0.185831    0.114959
   11.100000    2.705831    2.302417    2.795632   -0.154640   -0.185832    0.122874
   11.200000    2.349792    2.304804    2.329199   -0.133173   -0.033956   -0.083484
   11.300000    2.041246    2.414680    2.691284   -0.035379   -0.090529   -0.077418
   11.500000    2.021315    2.226623    2.640447   -0.108680    0.014503   -0.089493
   12.000000    1.724134    1.827873    2.074422   -0.034209    0.129684    0.054287
   12.500000    3.043042    2.030485    2.095393    0.151267   -0.030306    0.132773
   13.000000    2.521063    2.676176    2.607625   -0.826334    0.565020   -0.033625
   13.500000    1.341206    1.446517    1.378541    0.019966    0.140811    0.181158
   14.000000    1.218638    1.216246    1.330168   -0.040719    0.061010    0.072812
   14.500000    1.127028    1.187931    1.304232   -0.014830    0.102663    0.034055
   15.000000    1.045758    1.136303    1.162196   -0.056195    0.049113    0.029126
   15.500000    0.988003    1.065478    1.096098   -0.011234    0.140128    0.021667
   16.000000    0.883961    0.956730    0.959770   -0.021056    0.064507    0.023710
   16.500000    0.831517    0.894906    0.855800   -0.014727    0.059463   -0.000208
   17.000000    0.823525    0.808934    0.829643   -0.006568    0.085235    0.009156
   17.500000    0.673803    0.772845    0.770216   -0.024281    0.038828    0.004977
   18.000000    0.580702    0.664294    0.664424    0.019272    0.002514    0.026787
   18.500000    0.623043    0.568236    0.606626   -0.039242   -0.002979   -0.008375
   19.000000    0.485390    0.541514    0.538775    0.002908    0.007723   -0.010282
   19.500000    0.526255    0.542831    0.544481    0.009457   -0.004176   -0.021786
   20.000000    0.576428    0.587998    0.694411   -0.021746    0.012709   -0.058506
   20.500000    0.578033    0.590176    0.719514   -0.017451    0.034262   -0.068613
   21.000000    0.538181    0.525280    0.599052   -0.011132    0.025044   -0.013317
   21.500000    0.578025    0.597525    0.632316   -0.018587    0.002484   -0.045823
   22.000000    0.561089    0.595831    0.656862   -0.021446   -0.006467   -0.005088
   22.500000    0.545243    0.548686    0.569570    0.006627    0.023209    0.007147
   23.000000    0.502796    0.550318    0.548681    0.002881    0.034982    0.065425
   23.500000    0.455888    0.515961    0.453660    0.045703    0.007787    0.011594
   24.000000    0.404557    0.415995    0.416768    0.022145    0.028558    0.040440
```

Every transition under 30 eV was moved up by the 0.706 eV that brings the gap to HSE06's, with its dipole kept, and ε₁ was found again. That takes the mean static permittivity from 4.40 to 3.99, with principal values from 3.55 to 4.45.

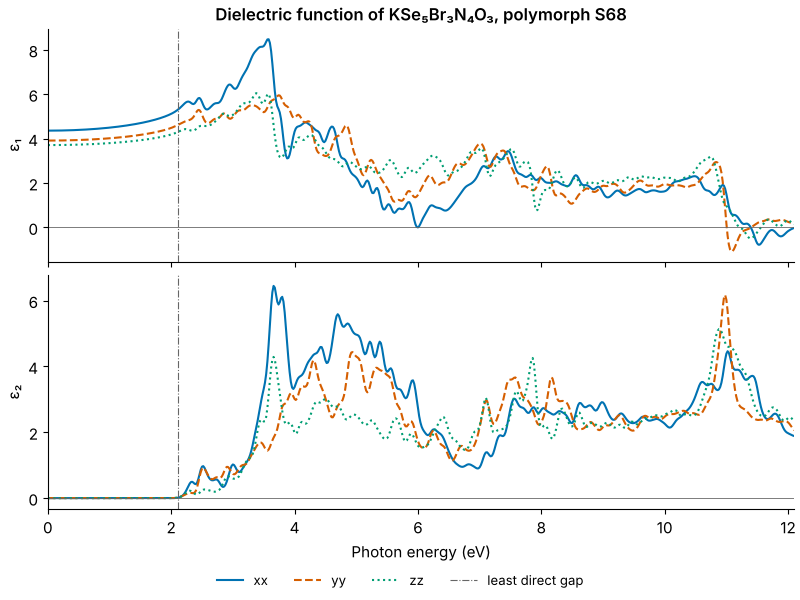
The real (top) and imaginary (bottom) diagonal parts of the dielectric tensor from independent transitions in r²SCAN+rVV10, moved up by 0.71 eV to HSE06's gap, smoothed by 0.05 eV.

The table gives the tensor that results, in the axes above, each value as a mean over 0.02 eV. The complex index is n + ik = √ε, the absorption coefficient is α = 4πk/λ, and the reflectance face on is |(√ε − 1)/(√ε + 1)|². In the table n, k and α are those of the mean of the tensor's diagonal, and R is the mean over its three principal polarisations.

| Energy (eV) | ε₁ xx | ε₁ yy | ε₁ zz | ε₁ xy | ε₁ xz | ε₁ yz | ε₂ xx | ε₂ yy | ε₂ zz | ε₂ xy | ε₂ xz | ε₂ yz | n | k | α (1/µm) | R (%) |
| --- | --- | --- | --- | --- | --- | --- | --- | --- | --- | --- | --- | --- | --- | --- | --- | --- |
| 0.0 | 4.36 | 3.91 | 3.71 | 0.15 | -0.11 | -0.23 | 0.00 | 0.00 | 0.00 | 0.00 | 0.00 | 0.00 | 1.998 | 0.000 | 0.00 | 11.1 |
| 0.5 | 4.39 | 3.94 | 3.73 | 0.15 | -0.11 | -0.24 | 0.00 | 0.00 | 0.00 | 0.00 | 0.00 | 0.00 | 2.004 | 0.000 | 0.00 | 11.1 |
| 1.0 | 4.49 | 4.01 | 3.80 | 0.17 | -0.11 | -0.24 | 0.00 | 0.00 | 0.00 | 0.00 | 0.00 | 0.00 | 2.025 | 0.000 | 0.00 | 11.4 |
| 1.2 | 4.56 | 4.06 | 3.84 | 0.18 | -0.11 | -0.25 | 0.00 | 0.00 | 0.00 | 0.00 | 0.00 | 0.00 | 2.038 | 0.000 | 0.00 | 11.6 |
| 1.3 | 4.60 | 4.09 | 3.86 | 0.18 | -0.11 | -0.25 | 0.00 | 0.00 | 0.00 | 0.00 | 0.00 | 0.00 | 2.046 | 0.000 | 0.00 | 11.8 |
| 1.4 | 4.64 | 4.13 | 3.89 | 0.19 | -0.11 | -0.25 | 0.00 | 0.00 | 0.00 | 0.00 | 0.00 | 0.00 | 2.055 | 0.000 | 0.00 | 11.9 |
| 1.5 | 4.70 | 4.17 | 3.93 | 0.20 | -0.11 | -0.26 | 0.00 | 0.00 | 0.00 | 0.00 | 0.00 | 0.00 | 2.065 | 0.000 | 0.00 | 12.0 |
| 1.6 | 4.75 | 4.21 | 3.96 | 0.21 | -0.11 | -0.26 | 0.00 | 0.00 | 0.00 | 0.00 | 0.00 | 0.00 | 2.076 | 0.000 | 0.00 | 12.2 |
| 1.7 | 4.82 | 4.26 | 4.00 | 0.22 | -0.11 | -0.27 | 0.00 | 0.00 | 0.00 | 0.00 | 0.00 | 0.00 | 2.089 | 0.000 | 0.00 | 12.4 |
| 1.8 | 4.90 | 4.32 | 4.05 | 0.24 | -0.11 | -0.27 | 0.00 | 0.00 | 0.00 | 0.00 | 0.00 | 0.00 | 2.103 | 0.000 | 0.00 | 12.6 |
| 1.9 | 4.99 | 4.39 | 4.11 | 0.26 | -0.10 | -0.27 | 0.00 | 0.00 | 0.00 | 0.00 | 0.00 | 0.00 | 2.121 | 0.000 | 0.00 | 12.8 |
| 2.0 | 5.11 | 4.48 | 4.18 | 0.28 | -0.09 | -0.28 | 0.00 | 0.00 | 0.00 | 0.00 | 0.00 | 0.00 | 2.142 | 0.000 | 0.00 | 13.2 |
| 2.1 | 5.27 | 4.60 | 4.29 | 0.32 | -0.06 | -0.29 | 0.00 | 0.00 | 0.00 | 0.00 | 0.00 | 0.00 | 2.173 | 0.000 | 0.00 | 13.6 |
| 2.2 | 5.52 | 4.74 | 4.41 | 0.37 | -0.02 | -0.29 | 0.05 | 0.07 | 0.07 | 0.01 | 0.04 | -0.04 | 2.212 | 0.014 | 0.32 | 14.2 |
| 2.3 | 5.75 | 4.84 | 4.37 | 0.48 | -0.10 | -0.17 | 0.35 | 0.16 | 0.25 | 0.02 | 0.14 | -0.06 | 2.234 | 0.057 | 1.32 | 14.5 |
| 2.4 | 5.45 | 5.07 | 4.38 | 0.67 | -0.09 | -0.12 | 0.00 | 0.00 | 0.00 | 0.00 | 0.00 | 0.00 | 2.229 | 0.000 | 0.00 | 14.4 |
| 2.5 | 5.62 | 5.02 | 4.60 | 0.38 | -0.15 | -0.21 | 1.57 | 1.43 | 0.36 | 1.44 | 0.68 | 0.66 | 2.267 | 0.247 | 6.26 | 16.2 |
| 2.6 | 5.33 | 4.65 | 4.57 | -0.16 | -0.48 | -0.61 | 0.62 | 0.71 | 0.27 | 0.42 | 0.20 | 0.37 | 2.205 | 0.121 | 3.18 | 14.4 |
| 2.7 | 5.71 | 5.12 | 4.76 | 0.19 | -0.34 | -0.66 | 0.44 | 0.52 | 0.13 | 0.23 | 0.07 | 0.09 | 2.281 | 0.079 | 2.17 | 15.2 |
| 2.8 | 5.43 | 4.85 | 4.95 | -0.06 | -0.31 | -0.84 | 0.23 | 0.31 | 0.14 | 0.03 | 0.03 | -0.11 | 2.253 | 0.051 | 1.44 | 14.7 |
| 2.9 | 6.34 | 5.03 | 5.02 | 0.28 | -0.22 | -0.21 | 0.37 | 1.29 | 0.70 | -0.11 | 0.17 | -0.43 | 2.344 | 0.168 | 4.95 | 16.4 |
| 3.0 | 6.14 | 4.93 | 5.08 | 0.41 | -0.46 | -0.33 | 1.68 | 0.71 | 0.60 | 0.20 | -0.01 | -0.08 | 2.330 | 0.214 | 6.50 | 16.2 |
| 3.1 | 6.45 | 5.29 | 5.34 | 0.36 | -0.40 | -0.28 | 0.66 | 0.93 | 0.52 | 0.53 | 0.15 | 0.18 | 2.391 | 0.147 | 4.63 | 17.0 |
| 3.2 | 6.89 | 5.19 | 5.51 | 0.29 | -0.36 | -0.58 | 1.08 | 0.90 | 1.17 | 0.48 | -0.19 | -0.03 | 2.431 | 0.216 | 7.01 | 17.6 |
| 3.3 | 7.73 | 5.40 | 5.33 | 0.33 | -0.47 | -0.61 | 0.99 | 1.45 | 1.37 | 0.60 | 0.17 | 0.26 | 2.494 | 0.254 | 8.51 | 18.7 |
| 3.4 | 7.59 | 5.24 | 6.09 | 0.23 | -0.71 | -0.91 | 2.32 | 1.85 | 2.55 | 0.49 | -0.26 | 0.43 | 2.549 | 0.439 | 15.14 | 20.2 |
| 3.5 | 7.37 | 4.63 | 4.40 | -0.06 | -0.72 | -1.08 | 3.39 | 1.65 | 2.07 | 1.04 | 0.35 | 0.10 | 2.389 | 0.496 | 17.58 | 18.4 |
| 3.6 | 9.16 | 5.78 | 6.71 | 0.29 | -2.42 | -1.62 | 5.38 | 1.54 | 4.41 | 1.47 | -2.06 | -1.44 | 2.772 | 0.681 | 24.85 | 23.1 |
| 3.7 | 2.99 | 5.22 | 2.64 | -1.33 | 1.51 | -0.26 | 6.07 | 1.60 | 3.40 | 1.08 | -1.96 | -0.88 | 2.096 | 0.881 | 33.03 | 21.9 |
| 3.8 | 4.47 | 5.77 | 2.82 | -1.93 | 1.02 | 0.06 | 9.96 | 3.63 | 2.73 | 1.02 | -1.57 | -1.00 | 2.378 | 1.143 | 44.04 | 24.9 |
| 3.9 | 2.82 | 6.08 | 4.08 | -0.98 | 0.69 | -0.43 | 4.29 | 2.88 | 2.12 | -0.26 | -0.84 | 0.43 | 2.197 | 0.705 | 27.88 | 19.3 |
| 4.0 | 5.01 | 4.40 | 3.10 | -0.28 | 0.96 | -0.77 | 3.73 | 2.68 | 1.62 | -0.03 | -0.19 | -0.60 | 2.137 | 0.626 | 25.38 | 16.1 |
| 4.1 | 4.57 | 4.54 | 3.82 | -0.09 | 0.84 | -0.32 | 3.78 | 4.04 | 2.78 | -0.77 | 0.39 | -0.85 | 2.223 | 0.795 | 33.05 | 19.0 |
| 4.2 | 5.17 | 4.84 | 4.44 | 0.12 | 0.23 | -1.01 | 4.59 | 3.65 | 2.29 | 0.10 | -0.02 | -1.33 | 2.321 | 0.756 | 32.19 | 19.6 |
| 4.3 | 4.78 | 4.08 | 4.26 | -0.25 | 0.27 | -0.13 | 4.49 | 5.31 | 2.89 | 0.00 | 0.23 | -1.28 | 2.286 | 0.925 | 40.31 | 21.5 |
| 4.4 | 5.20 | 3.53 | 3.33 | -0.29 | -0.08 | -0.23 | 3.71 | 3.14 | 2.70 | -0.58 | -0.26 | -0.61 | 2.138 | 0.745 | 33.22 | 17.6 |
| 4.5 | 3.69 | 3.36 | 3.39 | -0.10 | 0.73 | 0.08 | 2.94 | 2.39 | 2.94 | -0.38 | 0.06 | -1.30 | 1.990 | 0.693 | 31.61 | 15.8 |
| 4.6 | 4.67 | 3.58 | 3.08 | -0.09 | 0.63 | -0.22 | 4.59 | 2.00 | 2.65 | 0.16 | 0.36 | -0.56 | 2.080 | 0.741 | 34.53 | 16.7 |
| 4.7 | 3.33 | 3.77 | 2.95 | -0.47 | 0.40 | -0.27 | 6.45 | 3.24 | 2.78 | 0.29 | -0.31 | -0.87 | 2.085 | 0.997 | 47.51 | 20.3 |
| 4.8 | 3.45 | 4.10 | 2.55 | 0.37 | 0.20 | 0.26 | 4.64 | 2.82 | 2.25 | -0.49 | 0.12 | -0.30 | 2.005 | 0.808 | 39.29 | 17.3 |
| 4.9 | 1.86 | 3.60 | 2.94 | -0.33 | -0.11 | -0.51 | 5.43 | 4.88 | 2.47 | 0.46 | 0.85 | -1.37 | 1.987 | 1.071 | 53.21 | 20.9 |
| 5.0 | 1.88 | 3.17 | 2.63 | 0.16 | 0.03 | 0.25 | 4.72 | 3.37 | 2.46 | -0.42 | 0.23 | -1.22 | 1.859 | 0.946 | 47.94 | 18.4 |
| 5.1 | 0.93 | 1.87 | 2.50 | 0.36 | -0.31 | 0.66 | 4.78 | 4.09 | 2.23 | 0.52 | 0.46 | -0.84 | 1.711 | 1.080 | 55.84 | 20.5 |
| 5.2 | 3.18 | 2.96 | 2.78 | -0.90 | -0.45 | 0.21 | 5.09 | 2.83 | 1.96 | 0.55 | 0.57 | -0.10 | 1.924 | 0.856 | 45.09 | 17.2 |
| 5.3 | 1.51 | 2.81 | 2.26 | 0.12 | -0.85 | 0.17 | 2.51 | 3.67 | 1.86 | -0.18 | 0.18 | -1.14 | 1.681 | 0.797 | 42.80 | 14.7 |
| 5.4 | 0.27 | 2.74 | 2.35 | -0.02 | -0.39 | 0.30 | 5.05 | 3.59 | 1.75 | 0.08 | -0.36 | -0.54 | 1.686 | 1.027 | 56.22 | 19.3 |
| 5.5 | 1.06 | 1.97 | 2.81 | -0.54 | -0.24 | 0.34 | 2.95 | 3.37 | 1.55 | 0.11 | -0.33 | -0.46 | 1.614 | 0.812 | 45.27 | 15.1 |
| 5.6 | -0.15 | 0.65 | 3.01 | 0.53 | -0.12 | 0.61 | 4.15 | 3.77 | 3.08 | -0.40 | 0.02 | -1.18 | 1.585 | 1.157 | 65.67 | 22.8 |
| 5.7 | 1.22 | 1.47 | 2.35 | 0.21 | -0.62 | 0.63 | 3.92 | 3.49 | 2.55 | 0.36 | -1.09 | -0.37 | 1.643 | 1.010 | 58.38 | 18.1 |
| 5.8 | 0.90 | 1.63 | 2.69 | 0.10 | -0.10 | 0.45 | 3.18 | 1.97 | 1.39 | -0.01 | -0.63 | -0.41 | 1.505 | 0.725 | 42.60 | 13.0 |
| 5.9 | 1.31 | 1.33 | 2.33 | -0.09 | 0.30 | 0.48 | 3.56 | 3.02 | 2.27 | -0.84 | -0.14 | -0.30 | 1.588 | 0.929 | 55.58 | 16.6 |
| 6.0 | -0.20 | 1.23 | 2.48 | 0.35 | 0.12 | 0.65 | 2.93 | 1.92 | 1.77 | -0.10 | -0.11 | -0.50 | 1.354 | 0.815 | 49.58 | 16.2 |
| 6.1 | 0.80 | 1.98 | 2.99 | 0.22 | 0.19 | 0.69 | 2.20 | 1.48 | 1.48 | 0.02 | 0.02 | -0.20 | 1.501 | 0.574 | 35.50 | 11.1 |
| 6.2 | 1.37 | 2.77 | 3.36 | 0.15 | -0.18 | 0.54 | 2.03 | 2.03 | 1.56 | 0.19 | -0.05 | 0.03 | 1.676 | 0.558 | 35.09 | 11.2 |
| 6.3 | 0.83 | 1.82 | 3.02 | 0.10 | -0.19 | 0.22 | 2.18 | 2.15 | 2.28 | 0.20 | -0.12 | 0.28 | 1.548 | 0.712 | 45.43 | 12.6 |
| 6.4 | 0.78 | 2.31 | 2.86 | 0.13 | -0.04 | 0.27 | 1.98 | 1.61 | 2.45 | -0.15 | -0.36 | -0.01 | 1.550 | 0.650 | 42.15 | 11.6 |
| 6.5 | 0.90 | 2.09 | 2.21 | 0.18 | 0.05 | 0.15 | 1.39 | 1.06 | 2.06 | 0.06 | -0.11 | -0.13 | 1.419 | 0.530 | 34.89 | 8.3 |
| 6.6 | 1.21 | 2.84 | 2.59 | 0.01 | -0.39 | 0.10 | 1.06 | 1.18 | 2.16 | 0.16 | -0.29 | -0.09 | 1.561 | 0.470 | 31.45 | 8.3 |
| 6.7 | 1.59 | 2.92 | 2.93 | -0.05 | -0.05 | 0.22 | 0.95 | 1.89 | 1.73 | 0.06 | -0.16 | -0.20 | 1.642 | 0.463 | 31.47 | 8.7 |
| 6.8 | 1.95 | 3.05 | 3.28 | -0.10 | -0.19 | 0.04 | 1.14 | 1.45 | 1.48 | -0.24 | -0.26 | 0.25 | 1.708 | 0.397 | 27.34 | 8.8 |
| 6.9 | 2.13 | 3.67 | 3.92 | 0.13 | 0.12 | -0.51 | 1.01 | 1.66 | 2.62 | -0.37 | 0.19 | -0.72 | 1.862 | 0.475 | 33.19 | 11.2 |
| 7.0 | 2.54 | 3.90 | 3.74 | 0.37 | -0.18 | -0.15 | 0.82 | 2.57 | 2.36 | -0.10 | -0.09 | -1.01 | 1.909 | 0.502 | 35.58 | 12.3 |
| 7.1 | 2.81 | 4.01 | 3.26 | 0.60 | -0.74 | 0.19 | 1.97 | 3.91 | 4.25 | 0.26 | -0.44 | -1.03 | 2.016 | 0.837 | 60.26 | 17.3 |
| 7.2 | 3.08 | 3.00 | 2.68 | 0.30 | -0.13 | 0.89 | 1.09 | 2.26 | 1.66 | 0.25 | -0.05 | 0.45 | 1.773 | 0.471 | 34.35 | 10.4 |
| 7.3 | 3.15 | 3.74 | 2.66 | 0.03 | -0.32 | 0.14 | 2.31 | 2.87 | 2.31 | 0.44 | -0.59 | -0.13 | 1.901 | 0.656 | 48.57 | 13.9 |
| 7.4 | 2.95 | 3.56 | 2.73 | 0.34 | 0.02 | -0.43 | 1.57 | 2.91 | 2.02 | 0.29 | -0.38 | 0.38 | 1.850 | 0.585 | 43.91 | 12.7 |
| 7.5 | 3.03 | 2.12 | 3.12 | -0.25 | -0.18 | 0.14 | 2.86 | 3.40 | 2.33 | 0.58 | -0.58 | -0.14 | 1.835 | 0.780 | 59.32 | 15.4 |
| 7.6 | 2.20 | 1.72 | 2.48 | -0.22 | 0.37 | 0.18 | 2.60 | 3.59 | 3.53 | 0.09 | -1.04 | -0.43 | 1.734 | 0.934 | 71.94 | 17.1 |
| 7.7 | 2.48 | 1.86 | 2.98 | -0.75 | -0.11 | 0.32 | 2.91 | 3.00 | 2.57 | 0.68 | -0.04 | 0.04 | 1.757 | 0.804 | 62.78 | 15.7 |
| 7.8 | 2.21 | 1.35 | 2.22 | -0.33 | 0.35 | 0.17 | 1.96 | 2.70 | 2.16 | -0.22 | -0.39 | -0.36 | 1.566 | 0.726 | 57.39 | 12.5 |
| 7.9 | 1.77 | 1.27 | -0.47 | -0.04 | 1.10 | 0.41 | 3.12 | 2.40 | 3.32 | -0.28 | 0.05 | -0.25 | 1.400 | 1.052 | 84.23 | 21.0 |
| 8.0 | 2.71 | 2.62 | 1.98 | -0.32 | 0.34 | 0.35 | 3.05 | 2.50 | 1.89 | 0.03 | -0.02 | -0.12 | 1.719 | 0.721 | 58.47 | 13.1 |
| 8.1 | 2.11 | 3.12 | 1.60 | -0.23 | 0.30 | -0.13 | 2.30 | 2.67 | 2.27 | -0.42 | 0.15 | -0.17 | 1.672 | 0.722 | 59.26 | 12.9 |
| 8.2 | 1.93 | 0.70 | 2.57 | 0.30 | -0.14 | 0.66 | 2.08 | 3.47 | 1.36 | -0.47 | -0.15 | -0.46 | 1.518 | 0.758 | 63.01 | 14.2 |
| 8.3 | 2.01 | 1.83 | 3.14 | 0.78 | 0.63 | 0.80 | 2.64 | 3.19 | 2.38 | -0.10 | -0.38 | 0.18 | 1.720 | 0.796 | 66.93 | 15.8 |
| 8.4 | 2.07 | 1.60 | 2.00 | 0.81 | 0.28 | -0.09 | 2.67 | 2.85 | 2.38 | 0.29 | -0.14 | 0.10 | 1.601 | 0.821 | 69.92 | 14.5 |
| 8.5 | 2.21 | 1.02 | 2.29 | 0.41 | 0.09 | 0.11 | 2.03 | 2.56 | 2.05 | 0.45 | -0.24 | -0.39 | 1.537 | 0.721 | 62.15 | 12.1 |
| 8.6 | 2.76 | 1.59 | 2.53 | 0.09 | 0.79 | 0.12 | 3.56 | 2.20 | 3.28 | 0.38 | 0.33 | -0.41 | 1.744 | 0.865 | 75.39 | 15.7 |
| 8.7 | 1.89 | 1.67 | 1.73 | 0.02 | 0.19 | 0.35 | 2.73 | 1.96 | 1.90 | 0.32 | -0.10 | -0.31 | 1.513 | 0.726 | 64.00 | 11.7 |
| 8.8 | 1.81 | 1.61 | 2.11 | -0.36 | 0.08 | 0.50 | 2.97 | 2.49 | 2.39 | 0.30 | 0.14 | -0.32 | 1.589 | 0.824 | 73.46 | 14.4 |
| 8.9 | 1.85 | 1.51 | 1.93 | 0.18 | 0.09 | 0.49 | 2.22 | 2.04 | 2.16 | 0.01 | 0.09 | -0.25 | 1.506 | 0.711 | 64.13 | 11.6 |
| 9.0 | 1.49 | 2.16 | 2.15 | -0.07 | -0.27 | 0.46 | 2.97 | 2.29 | 2.17 | 0.05 | 0.26 | -0.29 | 1.593 | 0.777 | 70.92 | 13.7 |
| 9.1 | 1.45 | 2.01 | 1.90 | -0.13 | -0.26 | 0.47 | 2.39 | 1.99 | 2.29 | 0.07 | -0.12 | 0.01 | 1.523 | 0.730 | 67.31 | 12.0 |
| 9.2 | 1.77 | 1.96 | 2.12 | -0.15 | -0.15 | 0.47 | 2.44 | 2.46 | 2.10 | -0.24 | -0.29 | 0.22 | 1.580 | 0.739 | 68.95 | 12.3 |
| 9.3 | 1.46 | 1.45 | 1.83 | 0.15 | 0.15 | 0.41 | 2.80 | 2.65 | 2.38 | -0.20 | -0.13 | -0.14 | 1.522 | 0.858 | 80.84 | 14.5 |
| 9.4 | 1.42 | 1.63 | 2.38 | -0.01 | -0.19 | 0.24 | 2.34 | 2.21 | 2.20 | 0.04 | -0.14 | 0.17 | 1.533 | 0.734 | 69.92 | 12.1 |
| 9.5 | 1.55 | 1.89 | 1.93 | 0.25 | 0.00 | 0.25 | 2.17 | 1.97 | 2.24 | -0.06 | -0.43 | 0.17 | 1.512 | 0.703 | 67.66 | 11.2 |
| 9.6 | 1.78 | 2.18 | 2.31 | 0.19 | -0.10 | 0.15 | 2.32 | 2.30 | 2.33 | 0.11 | -0.21 | -0.09 | 1.615 | 0.717 | 69.81 | 12.2 |
| 9.7 | 1.27 | 1.68 | 2.08 | 0.24 | 0.13 | 0.51 | 2.20 | 2.63 | 2.46 | 0.26 | -0.36 | 0.03 | 1.521 | 0.798 | 78.49 | 13.4 |
| 9.8 | 1.55 | 1.92 | 2.28 | -0.16 | 0.11 | 0.31 | 2.34 | 2.44 | 2.49 | 0.29 | -0.25 | 0.26 | 1.582 | 0.765 | 75.97 | 12.9 |
| 9.9 | 1.51 | 1.74 | 2.19 | 0.13 | 0.25 | 0.10 | 2.46 | 2.42 | 2.46 | -0.02 | -0.39 | 0.25 | 1.558 | 0.785 | 78.79 | 13.1 |
| 10.0 | 1.61 | 2.07 | 2.37 | 0.01 | 0.32 | 0.15 | 2.33 | 2.56 | 2.65 | 0.10 | -0.23 | -0.07 | 1.618 | 0.776 | 78.64 | 13.4 |
| 10.1 | 1.99 | 1.99 | 2.35 | 0.01 | 0.15 | 0.14 | 2.06 | 2.66 | 2.65 | 0.09 | -0.16 | -0.09 | 1.636 | 0.751 | 76.90 | 12.9 |
| 10.2 | 2.10 | 2.02 | 1.91 | -0.12 | 0.15 | 0.22 | 2.48 | 2.71 | 2.73 | 0.05 | -0.32 | -0.08 | 1.632 | 0.809 | 83.62 | 14.0 |
| 10.3 | 2.34 | 2.05 | 2.44 | -0.14 | 0.46 | 0.39 | 2.72 | 2.91 | 2.61 | -0.14 | -0.23 | -0.02 | 1.710 | 0.803 | 83.87 | 14.8 |
| 10.4 | 2.23 | 1.87 | 2.23 | 0.35 | 0.39 | 0.31 | 2.57 | 2.35 | 2.46 | 0.22 | 0.00 | -0.07 | 1.637 | 0.753 | 79.34 | 13.1 |
| 10.5 | 2.35 | 1.82 | 2.50 | 0.12 | 0.23 | 0.20 | 3.02 | 2.45 | 2.47 | 0.18 | 0.06 | 0.00 | 1.685 | 0.785 | 83.57 | 13.9 |
| 10.6 | 2.00 | 2.21 | 3.02 | -0.03 | 0.59 | 0.49 | 3.90 | 2.45 | 2.93 | 0.04 | -0.06 | -0.09 | 1.779 | 0.870 | 93.44 | 16.5 |
| 10.7 | 1.51 | 2.21 | 2.86 | 0.12 | 0.28 | 0.75 | 3.25 | 3.08 | 3.35 | 0.13 | -0.04 | 0.02 | 1.745 | 0.924 | 100.25 | 17.4 |
| 10.8 | 0.90 | 3.09 | 3.38 | 0.46 | 0.41 | 1.23 | 3.13 | 3.12 | 5.23 | -0.14 | 0.17 | 0.56 | 1.871 | 1.022 | 111.90 | 20.3 |
| 10.9 | 1.42 | 2.17 | 1.69 | 0.52 | 0.16 | -0.04 | 3.10 | 4.70 | 5.81 | 0.74 | 0.47 | 1.21 | 1.820 | 1.246 | 137.66 | 22.7 |
| 11.0 | 2.39 | -1.45 | 0.71 | -0.29 | -0.14 | -0.93 | 5.04 | 7.12 | 4.28 | 1.10 | 0.79 | 1.55 | 1.740 | 1.574 | 175.51 | 29.3 |
| 11.1 | 0.28 | -1.53 | 0.01 | -0.19 | -0.76 | -1.80 | 3.42 | 3.58 | 3.91 | 0.50 | -0.33 | 0.61 | 1.274 | 1.427 | 160.54 | 30.2 |
| 11.2 | 0.59 | -0.38 | -0.32 | -0.60 | 0.34 | -0.34 | 3.98 | 2.74 | 4.00 | 0.53 | -0.68 | -0.30 | 1.329 | 1.344 | 152.60 | 26.8 |
| 11.3 | -0.16 | -0.19 | -0.44 | -0.65 | 0.48 | -0.29 | 3.03 | 2.76 | 4.24 | 0.22 | -0.21 | 0.30 | 1.242 | 1.344 | 153.94 | 27.2 |
| 11.4 | -0.34 | -0.04 | -0.96 | -0.85 | 0.96 | 0.00 | 3.17 | 2.20 | 2.75 | 0.08 | -0.04 | -0.14 | 1.072 | 1.263 | 145.93 | 28.2 |
| 11.5 | -1.25 | 0.07 | -0.31 | -0.24 | 0.29 | -0.07 | 3.38 | 2.33 | 2.48 | -0.31 | 0.13 | -0.13 | 1.068 | 1.279 | 149.04 | 27.4 |
| 11.6 | -0.53 | 0.19 | 0.20 | -0.55 | 0.17 | -0.18 | 2.33 | 2.22 | 2.32 | -0.02 | 0.27 | -0.08 | 1.059 | 1.082 | 127.20 | 22.7 |
| 11.7 | 0.00 | 0.48 | 0.59 | -0.30 | 0.21 | 0.03 | 2.37 | 2.61 | 2.88 | 0.08 | 0.04 | -0.17 | 1.226 | 1.070 | 126.84 | 20.0 |
| 11.8 | -0.26 | 0.30 | 0.09 | -0.28 | 0.06 | 0.10 | 2.78 | 2.35 | 2.88 | -0.13 | 0.12 | -0.19 | 1.166 | 1.146 | 137.07 | 22.5 |
| 11.9 | -0.48 | 0.49 | 0.10 | -0.23 | 0.15 | 0.12 | 2.25 | 2.28 | 2.30 | -0.13 | -0.03 | -0.03 | 1.075 | 1.058 | 127.64 | 21.4 |
| 12.0 | -0.07 | 0.31 | 0.58 | -0.23 | 0.23 | 0.14 | 2.04 | 2.40 | 2.59 | -0.01 | -0.10 | -0.10 | 1.146 | 1.021 | 124.18 | 19.3 |
| 12.1 | 0.01 | 0.28 | 0.11 | -0.04 | 0.15 | 0.21 | 1.87 | 1.98 | 2.16 | -0.13 | 0.18 | 0.00 | 1.034 | 0.967 | 118.60 | 18.8 |
| 12.5 | 0.10 | 0.33 | -0.01 | -0.21 | 0.29 | 0.10 | 1.82 | 2.14 | 2.31 | 0.02 | 0.13 | -0.01 | 1.057 | 0.989 | 125.25 | 19.2 |
| 13.0 | 0.67 | 0.53 | 0.27 | -0.10 | 0.09 | -0.13 | 1.94 | 1.88 | 2.08 | -0.11 | 0.25 | 0.07 | 1.122 | 0.877 | 115.52 | 15.0 |
| 13.5 | -0.58 | -0.78 | -0.92 | -0.03 | -0.11 | 0.28 | 2.27 | 3.02 | 2.53 | -0.04 | 0.15 | -0.18 | 0.989 | 1.319 | 180.49 | 30.4 |
| 14.0 | -0.28 | -0.08 | -0.12 | 0.03 | 0.06 | 0.13 | 1.55 | 1.52 | 1.47 | -0.02 | 0.19 | 0.16 | 0.826 | 0.917 | 130.10 | 21.3 |
| 14.5 | -0.12 | -0.02 | -0.05 | -0.06 | -0.05 | 0.04 | 1.44 | 1.36 | 1.30 | -0.11 | 0.10 | 0.08 | 0.808 | 0.845 | 124.21 | 19.0 |
| 15.0 | -0.06 | 0.02 | 0.04 | -0.03 | -0.06 | 0.02 | 1.06 | 1.35 | 1.25 | -0.07 | 0.05 | 0.11 | 0.781 | 0.781 | 118.80 | 17.6 |
| 15.5 | 0.01 | 0.09 | 0.06 | -0.03 | -0.04 | 0.00 | 1.07 | 1.23 | 1.20 | 0.02 | 0.02 | 0.07 | 0.781 | 0.746 | 117.23 | 16.3 |
| 16.0 | 0.05 | 0.00 | 0.08 | -0.01 | 0.01 | 0.03 | 1.00 | 1.16 | 1.04 | -0.04 | -0.05 | 0.08 | 0.746 | 0.715 | 115.94 | 16.2 |
| 16.5 | 0.12 | 0.16 | 0.15 | 0.00 | 0.00 | 0.01 | 0.89 | 0.92 | 0.97 | 0.00 | 0.03 | 0.08 | 0.737 | 0.631 | 105.46 | 13.7 |
| 17.0 | 0.29 | 0.22 | 0.18 | 0.02 | -0.04 | -0.05 | 0.89 | 1.00 | 0.92 | -0.02 | 0.00 | 0.08 | 0.773 | 0.605 | 104.29 | 11.9 |
| 17.5 | 0.15 | 0.19 | 0.18 | -0.03 | -0.02 | -0.08 | 0.77 | 0.84 | 0.83 | -0.01 | 0.02 | 0.04 | 0.711 | 0.573 | 101.64 | 12.7 |
| 18.0 | 0.16 | 0.20 | 0.23 | -0.02 | -0.01 | 0.01 | 0.67 | 0.76 | 0.70 | -0.04 | 0.01 | 0.05 | 0.682 | 0.519 | 94.76 | 12.0 |
| 18.5 | 0.23 | 0.19 | 0.29 | -0.02 | 0.00 | 0.00 | 0.63 | 0.64 | 0.70 | 0.00 | 0.04 | 0.01 | 0.685 | 0.481 | 90.14 | 10.8 |
| 19.0 | 0.30 | 0.21 | 0.25 | -0.01 | -0.05 | 0.02 | 0.60 | 0.59 | 0.67 | 0.01 | 0.00 | 0.00 | 0.679 | 0.458 | 88.11 | 10.4 |
| 19.5 | 0.32 | 0.31 | 0.33 | 0.02 | -0.01 | -0.03 | 0.52 | 0.56 | 0.57 | -0.01 | 0.00 | 0.01 | 0.691 | 0.397 | 78.55 | 8.4 |
| 20.0 | 0.43 | 0.41 | 0.41 | 0.00 | -0.04 | -0.03 | 0.57 | 0.57 | 0.58 | 0.01 | -0.03 | -0.03 | 0.750 | 0.383 | 77.61 | 6.6 |
| 20.5 | 0.46 | 0.43 | 0.48 | -0.03 | -0.01 | 0.01 | 0.51 | 0.53 | 0.56 | 0.01 | -0.02 | 0.00 | 0.763 | 0.349 | 72.43 | 5.5 |
| 21.0 | 0.42 | 0.43 | 0.44 | -0.04 | 0.02 | 0.05 | 0.60 | 0.58 | 0.61 | -0.04 | -0.04 | 0.01 | 0.763 | 0.391 | 83.23 | 6.5 |
| 21.5 | 0.41 | 0.42 | 0.44 | -0.02 | -0.01 | 0.02 | 0.54 | 0.60 | 0.62 | 0.01 | -0.05 | 0.01 | 0.757 | 0.388 | 84.51 | 6.5 |
| 22.0 | 0.45 | 0.48 | 0.42 | -0.01 | -0.01 | 0.00 | 0.60 | 0.63 | 0.63 | -0.02 | -0.04 | 0.02 | 0.780 | 0.397 | 88.56 | 6.2 |
| 22.5 | 0.35 | 0.41 | 0.36 | -0.02 | 0.05 | 0.00 | 0.56 | 0.62 | 0.58 | -0.01 | -0.01 | 0.02 | 0.731 | 0.400 | 91.29 | 7.5 |
| 23.0 | 0.45 | 0.43 | 0.39 | 0.04 | 0.06 | 0.01 | 0.53 | 0.58 | 0.60 | -0.02 | 0.02 | -0.01 | 0.751 | 0.380 | 88.50 | 6.5 |
| 23.5 | 0.36 | 0.38 | 0.34 | 0.04 | 0.03 | -0.01 | 0.49 | 0.59 | 0.53 | 0.02 | 0.04 | 0.06 | 0.709 | 0.377 | 89.79 | 7.5 |
| 24.0 | 0.37 | 0.34 | 0.33 | 0.01 | 0.02 | -0.03 | 0.49 | 0.51 | 0.50 | 0.03 | 0.02 | 0.01 | 0.692 | 0.360 | 87.48 | 7.5 |
| 24.5 | 0.30 | 0.28 | 0.29 | -0.02 | -0.01 | -0.01 | 0.50 | 0.45 | 0.42 | 0.03 | 0.03 | 0.01 | 0.646 | 0.353 | 87.72 | 8.8 |
| 25.0 | 0.31 | 0.32 | 0.31 | -0.01 | -0.02 | -0.04 | 0.39 | 0.43 | 0.40 | 0.01 | 0.02 | 0.01 | 0.644 | 0.315 | 79.83 | 8.1 |

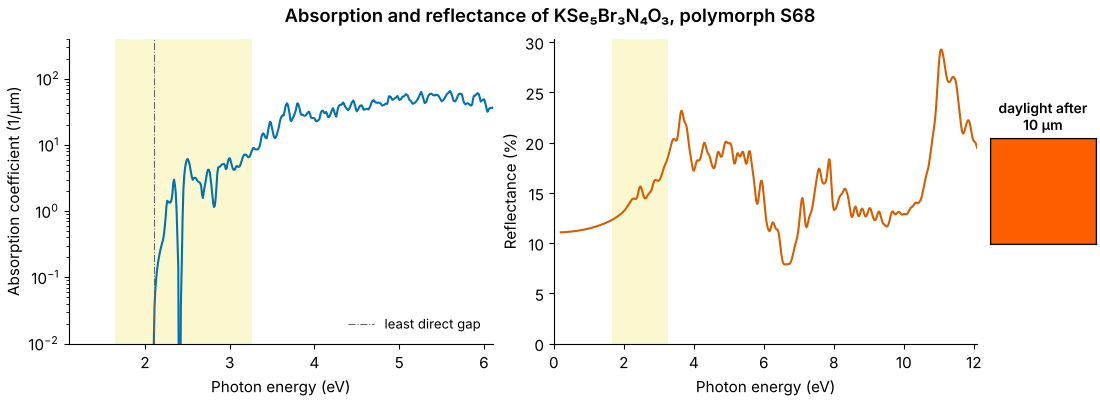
The absorption coefficient of the mean permittivity (left), and the reflectance face on as a mean over polarisations, smoothed by 0.05 eV (middle), moved up by 0.71 eV to HSE06's gap. Yellow marks the visible range. The square is the colour of daylight after 10 µm of the crystal, with no loss to reflection.

Daylight that has passed 10 µm of the crystal has the CIELAB coordinates L* 63, a* 62, b* 96, which is orange. With no shift it has L* 0, a* 1, b* 0, which is black. Daylight and the eye are the CIE's standards, D65 and the observer of 1931.

These are the most prominent peaks of the mean ε₂ between bands below 12 eV, after smoothing by 0.1 eV. The shares are those of the transitions within 0.25 eV of each, by the shells on which they start and end.

| Energy (eV) | ε₂ | Largest shares |
| --- | --- | --- |
| 3.72 | 3.80 | Se p → Se p 30%, Br p → Se p 16% and Se p → Br p 10% |
| 4.94 | 3.88 | Br p → Se p 23%, O p → Se p 17% and Se p → Se p 13% |
| 7.62 | 3.08 | Se p → Se p 20%, Br p → Se p 10% and O p → Se p 9% |
| 10.98 | 4.61 | N p → N p 24% |

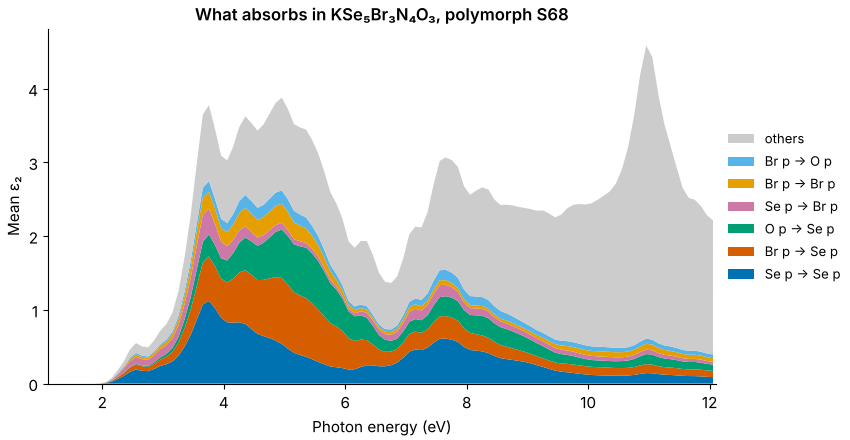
The mean ε₂, moved up by 0.71 eV to HSE06's gap, smoothed by 0.1 eV and split by the shells on which its transitions start and end. The shares are those at the coarser mesh's points, by the states' weights in the atoms' spheres.

#### Energy loss and films

A fast electron loses energy in proportion to −Im(1/ε), which peaks at a plasmon, where ε₁ passes through zero. A peak at which ε₁ stays far from zero comes from transitions between bands, and the main plasmon can lie above the range shown. Local fields, which are left out, move such peaks, and transitions above 30 eV count here only by their static part. The curve is highest near the end of its range, and isn't reliable there, since local fields can damp such a rise strongly and the calculated bands are running out.

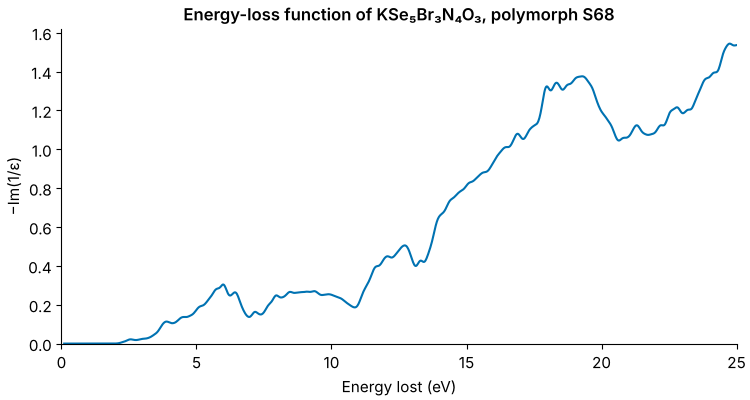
The loss function of the mean permittivity, as fast electrons would see it at small angles, moved up by 0.71 eV to HSE06's gap, smoothed by 0.1 eV.

| Peak (eV) | −Im(1/ε) | ε₁ there | ε₂ there |
| --- | --- | --- | --- |
| 5.98 | 0.30 | 1.38 | 2.18 |
| 19.28 | 1.38 | 0.27 | 0.56 |

A free-standing film of thickness d passes the share |(1 − r²) e^(iδ) / (1 − r² e^(2iδ))|² of the light, with r = (√ε − 1)/(√ε + 1) and δ = 2π √ε d/λ. The table gives it in %, for the mean permittivity.

| Wavelength (nm) | 50 nm | 200 nm | 1000 nm |
| --- | --- | --- | --- |
| 193 | 9.9 | 0.0 | 0.0 |
| 248 | 7.8 | 0.0 | 0.0 |
| 355 | 25.1 | 1.3 | 0.0 |
| 405 | 45.9 | 27.5 | 1.0 |
| 486 | 50.5 | 39.7 | 2.5 |
| 589 | 61.8 | 57.6 | 60.2 |
| 656 | 67.1 | 70.0 | 60.0 |
| 1064 | 84.0 | 78.8 | 86.1 |
| 1550 | 91.7 | 63.5 | 65.7 |
| 2500 | 96.6 | 71.2 | 66.3 |

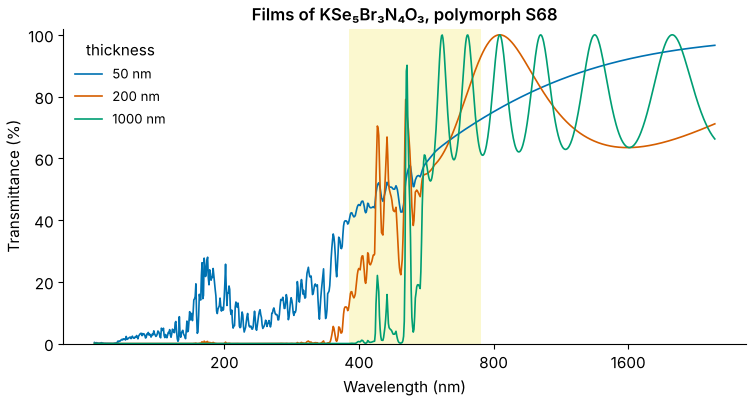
The transmittance of free-standing films of fine grains, with their interference fringes, moved up by 0.71 eV to HSE06's gap. Yellow marks the visible range.

#### Refractive index

Under the gap the principal indices are the roots of the tensor's eigenvalues, and the birefringence is the greatest less the least. The lattice's part, which lowers the index in the infrared, is left out.

| Wavelength (nm) | Least | Middle | Greatest | Mean | Birefringence |
| --- | --- | --- | --- | --- | --- |
| 656 | 1.983 | 2.103 | 2.261 | 2.116 | 0.278 |
| 1064 | 1.916 | 2.028 | 2.156 | 2.033 | 0.240 |
| 1550 | 1.899 | 2.009 | 2.130 | 2.013 | 0.231 |
| 2500 | 1.890 | 1.999 | 2.117 | 2.002 | 0.226 |
| 5000 | 1.887 | 1.995 | 2.111 | 1.997 | 0.224 |

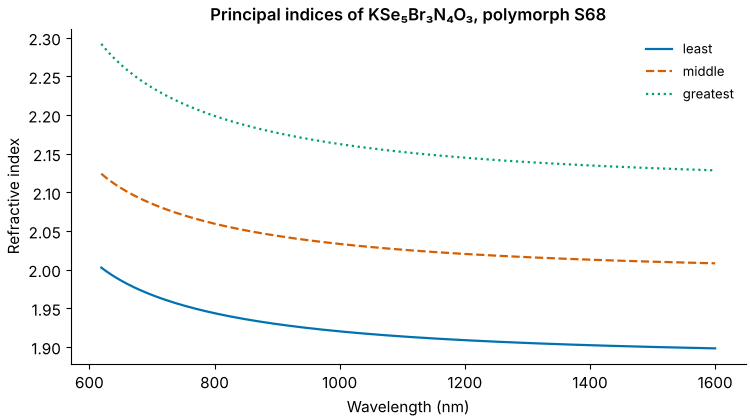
The three principal refractive indices where the crystal doesn't absorb by direct transitions, moved up by 0.71 eV to HSE06's gap. The lattice's part is left out.

Up to 1.58 eV the mean permittivity fits Sellmeier's form n² = 2.6432 + 1.3491 λ²/(λ² − 0.11392), with λ in µm, and misses by 1.3e-04 as a root mean square. From it come the group index, n − λ dn/dλ, and the dispersion of the group velocity, λ³/(2πc²) d²n/dλ². The lattice's part, which turns the dispersion negative in the infrared, is left out.

| Wavelength (nm) | Index | Group index | Dispersion (fs²/mm) |
| --- | --- | --- | --- |
| 1064 | 2.035 | 2.118 | 529 |
| 1550 | 2.015 | 2.050 | 306 |
| 2500 | 2.004 | 2.017 | 173 |

#### Excitons

The gap is indirect, so this is the exciton between the two band edges, and not the one that light makes directly. The band structure's run gave the edges' curvatures along x, y and z, as inverse masses in units of the free electron's: 1.008, 0.724, 0.021 for holes and 0.640, 0.367, 0.010 for electrons. Their means are 0.584 and 0.339, so the reduced mass is μ = 1/(0.584 + 0.339) = 1.083. With the electronic permittivity ε = 3.99, the hydrogen model binds an exciton by 13.606 eV × μ/ε² = 925 meV, at a radius of 0.529 Å × ε/μ = 2.0 Å. That radius is under 8 Å, the least at which the model is trusted here, so the number only says that the exciton is tightly bound.

#### As a solar absorber

A film of thickness d with a mirror behind it absorbs the share 1 − exp(−2αd) of each energy in the standard spectrum AM1.5G (ASTM G173, 1000 W/m²), which gives its short-circuit current J. Its dark current is taken as the emission of a perfect absorber with its gap of 2.1015 eV, without spin–orbit coupling, at 300 K: J₀ = 2πq (kT)³ (x² + 2x + 2) exp(−x)/(h³c²) = 9.21e-30 mA/cm², with q the electron's charge and x the gap over kT. So a weak edge lowers the current, and isn't allowed to raise the open-circuit voltage, V = kT ln(J/J₀ + 1)/q. The efficiency is the greatest power on the diode's curve, J × V × the fill factor, over the sunlight's. All the sunlight above the gap would give 12.5 mA/cm² and 20.7%, which is Shockley and Queisser's limit. Defects, reflection and transport are left out.

| Thickness (nm) | J (mA/cm²) | Share of the light above the gap (%) | V (V) | Fill factor | Efficiency (%) |
| --- | --- | --- | --- | --- | --- |
| 50 | 2.99 | 24 | 1.757 | 0.924 | 4.8 |
| 100 | 4.68 | 38 | 1.768 | 0.925 | 7.7 |
| 200 | 6.65 | 53 | 1.777 | 0.925 | 10.9 |
| 500 | 8.85 | 71 | 1.785 | 0.925 | 14.6 |
| 1000 | 9.91 | 80 | 1.788 | 0.925 | 16.4 |
| 2000 | 10.66 | 86 | 1.790 | 0.925 | 17.6 |
| 5000 | 11.42 | 92 | 1.791 | 0.925 | 18.9 |

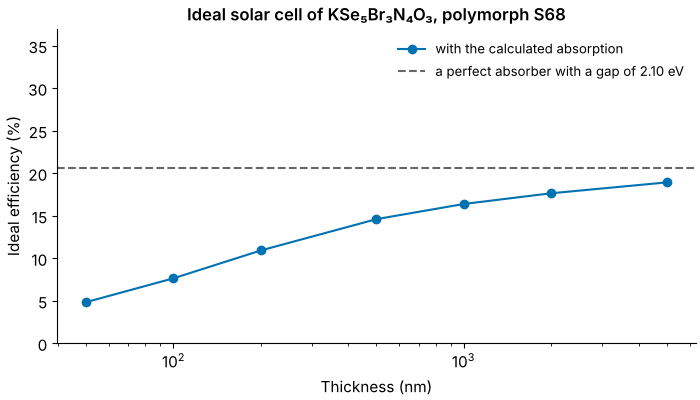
An ideal solar cell's efficiency against the film's thickness, with two passes of the light and a perfect absorber's dark current.

#### Error bars

Each value was found again from the coarser mesh's spectrum, and with the gap raised by its own error bar. Its error bar is the root of the sum of the two changes' squares. That covers the sampling of the Brillouin zone alone. The last column has each value with r²SCAN+rVV10's own gap, and so shows how much it hangs on the functional. Neither covers excitons, local fields or the lattice's motion.

|  | Finer mesh | Coarser mesh | Gap raised by its error bar | ± | With no shift |
| --- | --- | --- | --- | --- | --- |
| Mean electronic permittivity after the shift | 3.992 | 3.975 | 3.990 | 0.017 | 4.399 |
| Least principal permittivity | 3.555 | 3.538 | 3.553 | 0.017 | 3.873 |
| Greatest principal permittivity | 4.448 | 4.431 | 4.445 | 0.017 | 4.956 |
| Mean index at 1064 nm | 2.0331 | 2.0288 | 2.0325 | 0.0044 | 2.1664 |
| Birefringence at 1064 nm without local fields | 0.2399 | 0.2404 | 0.2397 | 0.0006 | 0.2913 |
| Energy at which absorption first reaches 1 per µm (eV) | 2.249 | 2.273 | 2.252 | 0.024 | 1.555 |
| Absorption 0.5 eV above the least direct gap (1/µm) | 3.14 | 3.34 | 3.14 | 0.21 | 2.25 |
| Absorption 1 eV above the least direct gap (1/µm) | 4.65 | 4.95 | 4.74 | 0.31 | 3.46 |
| Ideal solar efficiency of a 500 nm film (%) | 14.61 | 14.81 | 14.60 | 0.21 | 23.54 |
| Ideal solar efficiency of a 2 µm film (%) | 17.65 | 17.93 | 17.61 | 0.29 | 28.32 |
| Solar limit of a perfect absorber with the same gap (%) | 20.66 | 20.66 | 20.57 | 0.09 | 33.45 |
| Reflectance at 589 nm (%) | 13.63 | 13.60 | 13.60 | 0.04 | 15.70 |

The error bar of HSE06's gaps is the 0.0042 eV between its two meshes, and covers the mesh alone.

#### Limits

The shift rests on HSE06. Another hybrid can give another gap, which the error bars don't cover.

The exciton's radius is too small for the hydrogen model, so its binding is only a rough size.

Local fields differ between the axes, so they can change the birefringence by far more than its error bar here. A self-consistent response to a field includes them, and this spectrum doesn't.



Further known sources of error: the limited number of empty bands.

## Carrier masses of KSe5Br3N4O3 (S68)

The bands are VASP's, in r²SCAN, with a Hubbard U where the polymorph has one.

The values are those of state S68, which stands for the polymorph.

### The bands

The cell, in Å, is the one relaxed in r²SCAN+rVV10, with 32 atoms. Tensors below are in its Cartesian frame, directions in square brackets are the nearest short multiples of its vectors, within 8°, and k-points are fractions of its reciprocal vectors.

```
    6.6493     0.0006    -0.0220
    3.2748     9.6689    -0.0345
    2.0673     3.4958    12.7776
```

The density was found in r²SCAN without spin–orbit coupling, in VASP, with plane waves to 500 eV on a 4×3×2 mesh. rVV10, which serves the forces, is left out.

VASP printed these iterations, with the energy, its change and the residuals:

```
       N       E                     dE             d eps       ncg     rms          rms(c)
DAV:   1    -0.363398518584E+03   -0.36340E+03   -0.42189E+00  4352   0.120E+01    0.183E+00
DAV:   2    -0.363335666804E+03    0.62852E-01   -0.52148E-01  5272   0.444E+00    0.954E-01
DAV:   3    -0.363335689082E+03   -0.22278E-04   -0.10896E-01  4712   0.120E+00    0.705E-01
DAV:   4    -0.363333521100E+03    0.21680E-02   -0.28143E-02  6176   0.133E+00    0.363E-01
DAV:   5    -0.363330217720E+03    0.33034E-02   -0.11177E-02  4976   0.618E-01    0.174E-01
DAV:   6    -0.363330106969E+03    0.11075E-03   -0.52616E-03  5736   0.310E-01    0.883E-02
DAV:   7    -0.363329817661E+03    0.28931E-03   -0.57858E-04  4896   0.143E-01    0.404E-02
DAV:   8    -0.363329677809E+03    0.13985E-03   -0.30920E-04  4432   0.877E-02    0.274E-02
DAV:   9    -0.363329652556E+03    0.25253E-04   -0.18286E-04  3648   0.659E-02    0.156E-02
DAV:  10    -0.363329671777E+03   -0.19221E-04   -0.67784E-05  2144   0.496E-02    0.673E-03
DAV:  11    -0.363329686901E+03   -0.15125E-04   -0.39173E-05  2072   0.474E-02    0.346E-03
DAV:  12    -0.363329692563E+03   -0.56622E-05   -0.27291E-05  2072   0.347E-02
   1 F= -.36332969E+03 E0= -.36332969E+03  d E =-.540367E-21
```

Transport needs the bands' slopes within a few kT of each edge, which a uniform mesh smooths over where a valley is narrow. So the levels were found on an 8×6×4 mesh. No band bends sharply enough near an edge to need a finer spacing there. The mesh has 100 distinct k-points. 7 valence and 7 conduction bands come within 1.2 eV of the edges, and BoltzTraP2 fitted each by a Fourier series that reaches 103 Å in real space. The density, the levels and the fit took 1526 s on 16 CPUs (AMD EPYC).

These are the levels in eV that VASP returned at those k-points, beginning with the nearest to either edge. V1 is the highest valence level and C1 the lowest conduction level.

| k | V3 | V2 | V1 | C1 | C2 | C3 |
| --- | --- | --- | --- | --- | --- | --- |
| (0, 0, 0.5) | −0.4279 | −0.2323 | 0.1255 | 1.5292 | 2.1135 | 2.3015 |
| (0, 0, 0) | −0.4291 | −0.2349 | 0.1239 | 1.5280 | 2.1136 | 2.2859 |
| (0, 0, 0.25) | −0.4285 | −0.2336 | 0.1247 | 1.5286 | 2.1135 | 2.2931 |
| (0.5, 0.5, 0) | −0.4891 | −0.2031 | 0.1163 | 1.7914 | 2.0964 | 2.2689 |
| (0.5, 0.5, 0.25) | −0.4894 | −0.2027 | 0.1156 | 1.7929 | 2.0877 | 2.2639 |
| (0.5, 0.5, 0.5) | −0.4896 | −0.2023 | 0.1150 | 1.7945 | 2.0794 | 2.2605 |
| (0, 0.167, 0) | −0.3920 | −0.2384 | 0.0932 | 1.5432 | 2.1169 | 2.3021 |
| (0, 0.167, 0.25) | −0.3921 | −0.2372 | 0.0934 | 1.5433 | 2.1165 | 2.3079 |
| (0, 0.167, −0.25) | −0.3910 | −0.2371 | 0.0943 | 1.5444 | 2.1168 | 2.3100 |
| (0, 0.167, 0.5) | −0.3912 | −0.2359 | 0.0945 | 1.5445 | 2.1165 | 2.3181 |
| (0.5, 0.333, −0.25) | −0.4885 | −0.1994 | 0.1080 | 1.7774 | 2.0983 | 2.2834 |
| (0.5, 0.333, 0) | −0.4878 | −0.1995 | 0.1079 | 1.7758 | 2.1024 | 2.2780 |
| (0.5, 0.333, 0.5) | −0.4889 | −0.1987 | 0.1069 | 1.7787 | 2.0899 | 2.2770 |
| (0.5, 0.333, 0.25) | −0.4882 | −0.1988 | 0.1068 | 1.7771 | 2.0936 | 2.2730 |
| (0.125, 0, 0) | −0.4898 | −0.1927 | 0.0873 | 1.5533 | 2.1122 | 2.2718 |
| (0.125, 0, 0.25) | −0.4895 | −0.1922 | 0.0882 | 1.5535 | 2.1104 | 2.2737 |
| (0.125, 0, −0.25) | −0.4882 | −0.1917 | 0.0878 | 1.5541 | 2.1114 | 2.2918 |
| (0.125, 0, 0.5) | −0.4879 | −0.1912 | 0.0887 | 1.5544 | 2.1098 | 2.2935 |
| (0.375, −0.333, 0) | −0.4816 | −0.1961 | 0.0983 | 1.7272 | 2.0917 | 2.2919 |
| (0.375, −0.333, 0.25) | −0.4812 | −0.1957 | 0.0981 | 1.7283 | 2.0886 | 2.2948 |
| (0.375, −0.333, −0.25) | −0.4819 | −0.1956 | 0.0975 | 1.7287 | 2.0869 | 2.2932 |
| (0.375, −0.333, 0.5) | −0.4815 | −0.1953 | 0.0973 | 1.7298 | 2.0839 | 2.2958 |
| (0.125, −0.167, 0) | −0.4474 | −0.1919 | 0.0769 | 1.5569 | 2.1038 | 2.2942 |
| (0.125, −0.167, 0.25) | −0.4467 | −0.1910 | 0.0776 | 1.5572 | 2.1029 | 2.3033 |
| (0.125, −0.167, −0.25) | −0.4468 | −0.1908 | 0.0767 | 1.5573 | 2.1040 | 2.3047 |
| (0.125, −0.167, 0.5) | −0.4461 | −0.1898 | 0.0774 | 1.5576 | 2.1032 | 2.3162 |
| (0.375, 0.5, 0) | −0.4762 | −0.2087 | 0.0953 | 1.7529 | 2.0908 | 2.2867 |
| (0.375, 0.5, −0.25) | −0.4773 | −0.2084 | 0.0949 | 1.7544 | 2.0852 | 2.2842 |
| (0.375, 0.5, 0.25) | −0.4762 | −0.2083 | 0.0945 | 1.7541 | 2.0826 | 2.2938 |
| (0.375, 0.5, 0.5) | −0.4772 | −0.2080 | 0.0941 | 1.7556 | 2.0774 | 2.2901 |
| (0.5, 0.167, −0.25) | −0.4812 | −0.1854 | 0.0857 | 1.7442 | 2.1147 | 2.2972 |
| (0.5, 0.167, 0) | −0.4800 | −0.1849 | 0.0849 | 1.7427 | 2.1144 | 2.2929 |
| (0.5, 0.167, 0.5) | −0.4821 | −0.1849 | 0.0848 | 1.7454 | 2.1100 | 2.2991 |
| (0.5, 0.167, 0.25) | −0.4808 | −0.1844 | 0.0841 | 1.7440 | 2.1097 | 2.2951 |
| (0, 0.333, 0) | −0.3071 | −0.2398 | 0.0158 | 1.5719 | 2.1135 | 2.3369 |
| (0, 0.333, 0.25) | −0.3075 | −0.2387 | 0.0153 | 1.5722 | 2.1134 | 2.3357 |
| (0.375, −0.167, 0.25) | −0.4874 | −0.1764 | 0.0804 | 1.6941 | 2.1057 | 2.3015 |
| (0, 0.333, −0.25) | −0.3062 | −0.2389 | 0.0165 | 1.5733 | 2.1132 | 2.3460 |
| (0.375, −0.167, 0) | −0.4865 | −0.1764 | 0.0801 | 1.6935 | 2.1061 | 2.2994 |
| (0, 0.333, 0.5) | −0.3066 | −0.2378 | 0.0160 | 1.5736 | 2.1130 | 2.3443 |
| (0.375, −0.167, 0.5) | −0.4869 | −0.1758 | 0.0797 | 1.6958 | 2.1046 | 2.3013 |
| (0.375, −0.167, −0.25) | −0.4860 | −0.1758 | 0.0794 | 1.6952 | 2.1050 | 2.2991 |
| (0.375, 0.333, −0.25) | −0.4839 | −0.2057 | 0.0791 | 1.7472 | 2.1011 | 2.2966 |
| (0.375, 0.333, 0) | −0.4827 | −0.2057 | 0.0786 | 1.7453 | 2.1040 | 2.3002 |
| (0.375, 0.333, 0.5) | −0.4850 | −0.2050 | 0.0779 | 1.7483 | 2.0914 | 2.2926 |
| (0.375, 0.333, 0.25) | −0.4838 | −0.2050 | 0.0774 | 1.7463 | 2.0940 | 2.2943 |
| (0.125, 0.167, 0) | −0.4605 | −0.2021 | 0.0534 | 1.5788 | 2.1172 | 2.2832 |
| (0.125, 0.167, 0.25) | −0.4613 | −0.2018 | 0.0537 | 1.5790 | 2.1141 | 2.2773 |
| (0.125, 0.167, −0.25) | −0.4588 | −0.2016 | 0.0546 | 1.5805 | 2.1161 | 2.3028 |
| (0.125, 0.167, 0.5) | −0.4596 | −0.2013 | 0.0549 | 1.5807 | 2.1131 | 2.2932 |
| (0.5, 0, 0.5) | −0.4750 | −0.1739 | 0.0700 | 1.7282 | 2.1196 | 2.3038 |
| (0.5, 0, 0.25) | −0.4736 | −0.1736 | 0.0696 | 1.7269 | 2.1195 | 2.3032 |
| (0.5, 0, 0) | −0.4722 | −0.1733 | 0.0692 | 1.7257 | 2.1194 | 2.3028 |
| (0, 0.5, 0) | −0.2674 | −0.2145 | −0.0452 | 1.5855 | 2.1087 | 2.3439 |
| (0.125, −0.333, 0) | −0.3728 | −0.1990 | 0.0249 | 1.5855 | 2.0940 | 2.3235 |
| (0.125, −0.333, 0.25) | −0.3727 | −0.1977 | 0.0250 | 1.5861 | 2.0931 | 2.3301 |
| (0.125, −0.333, −0.25) | −0.3727 | −0.1982 | 0.0243 | 1.5862 | 2.0942 | 2.3216 |
| (0, 0.5, 0.25) | −0.2667 | −0.2141 | −0.0457 | 1.5865 | 2.1084 | 2.3416 |
| (0.125, −0.333, 0.5) | −0.3726 | −0.1968 | 0.0244 | 1.5868 | 2.0934 | 2.3280 |
| (0, 0.5, 0.5) | −0.2659 | −0.2138 | −0.0462 | 1.5875 | 2.1082 | 2.3394 |
| (0.25, −0.167, 0.25) | −0.5040 | −0.1612 | 0.0595 | 1.6152 | 2.0971 | 2.3027 |
| (0.25, −0.167, 0) | −0.5045 | −0.1618 | 0.0593 | 1.6151 | 2.0986 | 2.2943 |
| (0.25, −0.167, 0.5) | −0.5035 | −0.1604 | 0.0591 | 1.6163 | 2.0976 | 2.3058 |
| (0.25, −0.167, −0.25) | −0.5040 | −0.1610 | 0.0589 | 1.6163 | 2.0992 | 2.2968 |
| (0.375, 0.167, −0.25) | −0.4919 | −0.1803 | 0.0579 | 1.7172 | 2.1165 | 2.2994 |
| (0.375, 0.167, 0.5) | −0.4940 | −0.1799 | 0.0572 | 1.7180 | 2.1095 | 2.2971 |
| (0.375, 0.167, 0) | −0.4912 | −0.1797 | 0.0568 | 1.7154 | 2.1167 | 2.2859 |
| (0.25, −0.333, 0) | −0.4548 | −0.1875 | 0.0566 | 1.6457 | 2.0840 | 2.3064 |
| (0.25, −0.333, 0.25) | −0.4543 | −0.1867 | 0.0563 | 1.6463 | 2.0823 | 2.3083 |
| (0.25, −0.333, −0.25) | −0.4557 | −0.1870 | 0.0561 | 1.6470 | 2.0827 | 2.3044 |
| (0.375, 0.167, 0.25) | −0.4932 | −0.1794 | 0.0561 | 1.7162 | 2.1095 | 2.2857 |
| (0.25, −0.333, 0.5) | −0.4552 | −0.1862 | 0.0558 | 1.6475 | 2.0810 | 2.3063 |
| (0.375, 0, 0.5) | −0.4908 | −0.1626 | 0.0549 | 1.6913 | 2.1167 | 2.3019 |
| (0.375, 0, −0.25) | −0.4886 | −0.1624 | 0.0546 | 1.6909 | 2.1197 | 2.2963 |
| (0.375, 0, 0.25) | −0.4907 | −0.1626 | 0.0545 | 1.6896 | 2.1155 | 2.2967 |
| (0.375, 0, 0) | −0.4885 | −0.1624 | 0.0542 | 1.6892 | 2.1184 | 2.2917 |
| (0.125, 0.333, 0) | −0.3849 | −0.2115 | 0.0013 | 1.6080 | 2.1127 | 2.3222 |
| (0.125, 0.333, 0.25) | −0.3859 | −0.2110 | 0.0008 | 1.6083 | 2.1096 | 2.3119 |
| (0.125, 0.333, −0.25) | −0.3835 | −0.2114 | 0.0022 | 1.6100 | 2.1118 | 2.3335 |
| (0.25, 0, 0.5) | −0.5244 | −0.1536 | 0.0433 | 1.6175 | 2.1096 | 2.2971 |
| (0.125, 0.333, 0.5) | −0.3846 | −0.2109 | 0.0017 | 1.6102 | 2.1088 | 2.3185 |
| (0.25, 0, −0.25) | −0.5228 | −0.1536 | 0.0429 | 1.6174 | 2.1135 | 2.2900 |
| (0.25, 0, 0.25) | −0.5255 | −0.1540 | 0.0428 | 1.6163 | 2.1096 | 2.2814 |
| (0.25, 0, 0) | −0.5240 | −0.1540 | 0.0424 | 1.6162 | 2.1136 | 2.2753 |
| (0.125, 0.5, 0) | −0.3343 | −0.2097 | −0.0200 | 1.6113 | 2.0984 | 2.3333 |
| (0.125, 0.5, 0.25) | −0.3352 | −0.2085 | −0.0208 | 1.6118 | 2.0966 | 2.3293 |
| (0.25, 0.5, 0) | −0.4292 | −0.2147 | 0.0409 | 1.6765 | 2.0873 | 2.3086 |
| (0.125, 0.5, −0.25) | −0.3336 | −0.2096 | −0.0202 | 1.6126 | 2.0978 | 2.3314 |
| (0.25, 0.5, −0.25) | −0.4303 | −0.2144 | 0.0408 | 1.6780 | 2.0847 | 2.3112 |
| (0.125, 0.5, 0.5) | −0.3345 | −0.2084 | −0.0209 | 1.6132 | 2.0960 | 2.3274 |
| (0.25, 0.5, 0.25) | −0.4300 | −0.2140 | 0.0401 | 1.6772 | 2.0824 | 2.3071 |
| (0.25, 0.5, 0.5) | −0.4311 | −0.2137 | 0.0400 | 1.6787 | 2.0799 | 2.3091 |
| (0.25, 0.333, −0.25) | −0.4566 | −0.2111 | 0.0308 | 1.6764 | 2.1018 | 2.3153 |
| (0.25, 0.167, −0.25) | −0.5022 | −0.1772 | 0.0302 | 1.6467 | 2.1130 | 2.2978 |
| (0.25, 0.333, 0) | −0.4564 | −0.2110 | 0.0300 | 1.6744 | 2.1033 | 2.3018 |
| (0.25, 0.167, 0.5) | −0.5044 | −0.1770 | 0.0299 | 1.6473 | 2.1067 | 2.2934 |
| (0.25, 0.333, 0.5) | −0.4584 | −0.2105 | 0.0298 | 1.6770 | 2.0944 | 2.3079 |
| (0.25, 0.333, 0.25) | −0.4582 | −0.2105 | 0.0291 | 1.6750 | 2.0958 | 2.2978 |
| (0.25, 0.167, 0) | −0.5028 | −0.1770 | 0.0289 | 1.6450 | 2.1139 | 2.2780 |
| (0.25, 0.167, 0.25) | −0.5049 | −0.1768 | 0.0286 | 1.6455 | 2.1073 | 2.2761 |

BoltzTraP2 returned 0.1255 eV for the valence band's top and 1.5280 eV for the conduction band's bottom. Their difference is a gap of 1.403 eV, against 1.396 eV in the run that relaxed the cell, which had rVV10 and other settings. A semilocal gap is too narrow, and a hybrid functional widens it by mixing in exact exchange. In separate runs in our DFT code, the dielectric-dependent hybrid of r²SCAN made this state's gap 1.706 eV wider than r²SCAN did, so for transport the two sides were moved that much further apart. That matters only for carriers that heat excites across it, and leaves the masses as they are.

A series can swing between its points, so 28 further k-points beside the edges were calculated and kept out of the fit:

| k | V1 calculated | V1 fitted | C1 calculated | C1 fitted |
| --- | --- | --- | --- | --- |
| (−0.004, 0.007, 0.018) | 0.1239 | 0.1238 | 1.5280 | 1.5280 |
| (0.02, −0.019, 0.013) | 0.1228 | 0.1227 | 1.5286 | 1.5287 |
| (0.012, 0.047, −0.048) | 0.1206 | 0.1204 | 1.5301 | 1.5301 |
| (0.051, −0.038, −0.088) | 0.1168 | 0.1167 | 1.5320 | 1.5322 |
| (−0.004, 0.007, 0.268) | 0.1247 | 0.1247 | 1.5287 | 1.5287 |
| (0.02, −0.019, 0.263) | 0.1237 | 0.1237 | 1.5293 | 1.5293 |
| (0.012, 0.047, 0.202) | 0.1210 | 0.1208 | 1.5303 | 1.5303 |
| (0.051, −0.038, 0.162) | 0.1173 | 0.1173 | 1.5322 | 1.5323 |
| (−0.004, 0.007, −0.482) | 0.1254 | 0.1254 | 1.5293 | 1.5292 |
| (0.02, −0.019, −0.487) | 0.1243 | 0.1243 | 1.5298 | 1.5298 |
| (0.012, 0.047, 0.452) | 0.1220 | 0.1218 | 1.5312 | 1.5312 |
| (0.051, −0.038, 0.412) | 0.1182 | 0.1182 | 1.5330 | 1.5331 |
| (−0.004, 0.174, 0.018) | 0.0910 | 0.0910 | 1.5439 | 1.5440 |
| (0.02, 0.148, 0.013) | 0.0966 | 0.0961 | 1.5426 | 1.5426 |
| (0.012, 0.214, −0.048) | 0.0730 | 0.0728 | 1.5531 | 1.5531 |
| (0.051, 0.129, −0.088) | 0.0946 | 0.0935 | 1.5464 | 1.5464 |
| (−0.004, 0.174, 0.268) | 0.0912 | 0.0913 | 1.5442 | 1.5442 |
| (0.02, 0.148, 0.263) | 0.0970 | 0.0965 | 1.5429 | 1.5429 |
| (0.012, 0.214, 0.202) | 0.0727 | 0.0725 | 1.5528 | 1.5528 |
| (0.051, 0.129, 0.162) | 0.0944 | 0.0934 | 1.5459 | 1.5459 |
| (0.496, −0.493, 0.018) | 0.1163 | 0.1163 | 1.7914 | 1.7913 |
| (−0.48, 0.481, 0.013) | 0.1159 | 0.1159 | 1.7900 | 1.7899 |
| (−0.488, −0.453, −0.048) | 0.1150 | 0.1151 | 1.7900 | 1.7899 |
| (−0.449, 0.462, −0.088) | 0.1134 | 0.1133 | 1.7827 | 1.7826 |
| (0.496, −0.493, 0.268) | 0.1156 | 0.1155 | 1.7930 | 1.7930 |
| (−0.48, 0.481, 0.263) | 0.1151 | 0.1151 | 1.7916 | 1.7915 |
| (−0.488, −0.453, 0.202) | 0.1148 | 0.1149 | 1.7911 | 1.7910 |
| (−0.449, 0.462, 0.162) | 0.1131 | 0.1130 | 1.7832 | 1.7831 |

Over all the bands, weighted by how near each level is to its edge, the root mean square miss is 0.2 meV. The series doesn't overshoot the calculated edges.

### Valleys and band edges

A valley is a minimum of a band's distance from the gap. Minima with a barrier of under 15 meV between them count as one valley, which is placed at a point of symmetry if it holds one, and its depth is that of its lowest point. These lie within 0.3 eV of their edge. Copies are those that symmetry makes, less any that are joined in that way, and more copies or bands hold more carriers at the same energy.

| Carriers | k | Depth (eV) | Copies | Bands |
| --- | --- | --- | --- | --- |
| holes | (0, 0, 0.5) | 0.000 | 1 | 1 |
| holes | (0.5, 0.5, 0) | 0.009 | 1 | 1 |
| holes | (0.267, −0.042, −0.389) | 0.277 | 2 | 1 |
| electrons | (0, 0, 0) | 0.000 | 1 | 1 |

The highest valence band is 0.17 eV wide among the calculated points, and the lowest conduction band 0.27 eV.

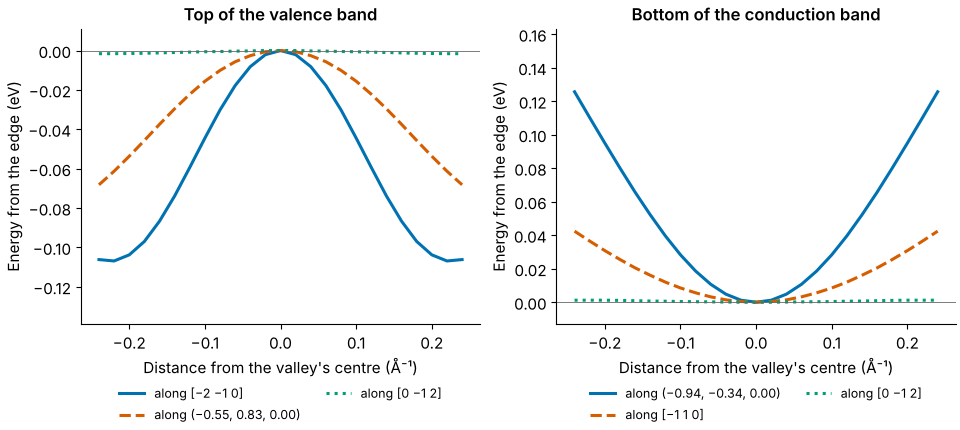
The interpolated bands of KSe5Br3N4O3 (S68) near each edge, in r²SCAN, along the three principal axes of that side's conductivity. Thick lines are the band at the edge, and thin ones any of the next three that come into view. The two panels have their own scales.

The band at the holes' edge, in eV from that edge, through k = (0, 0, 0.5):

| Distance (Å⁻¹) | Along [−2 −1 0] | Along (−0.55, 0.83, 0.00) | Along [0 −1 2] |
| --- | --- | --- | --- |
| −0.24 | −0.1062 | −0.0682 | −0.0016 |
| −0.22 | −0.1069 | −0.0613 | −0.0016 |
| −0.20 | −0.1038 | −0.0537 | −0.0015 |
| −0.18 | −0.0970 | −0.0457 | −0.0014 |
| −0.16 | −0.0867 | −0.0375 | −0.0012 |
| −0.14 | −0.0739 | −0.0296 | −0.0010 |
| −0.12 | −0.0594 | −0.0222 | −0.0008 |
| −0.10 | −0.0445 | −0.0156 | −0.0006 |
| −0.08 | −0.0302 | −0.0101 | −0.0005 |
| −0.06 | −0.0178 | −0.0057 | −0.0003 |
| −0.04 | −0.0082 | −0.0026 | −0.0002 |
| −0.02 | −0.0021 | −0.0006 | 0.0000 |
| 0.00 | 0.0000 | 0.0000 | 0.0000 |
| 0.02 | −0.0021 | −0.0006 | 0.0000 |
| 0.04 | −0.0082 | −0.0026 | −0.0002 |
| 0.06 | −0.0178 | −0.0057 | −0.0003 |
| 0.08 | −0.0302 | −0.0101 | −0.0005 |
| 0.10 | −0.0445 | −0.0156 | −0.0006 |
| 0.12 | −0.0594 | −0.0222 | −0.0008 |
| 0.14 | −0.0739 | −0.0296 | −0.0010 |
| 0.16 | −0.0867 | −0.0375 | −0.0012 |
| 0.18 | −0.0970 | −0.0457 | −0.0014 |
| 0.20 | −0.1038 | −0.0537 | −0.0015 |
| 0.22 | −0.1069 | −0.0613 | −0.0016 |
| 0.24 | −0.1062 | −0.0682 | −0.0016 |

Its rise is its mean move away from the gap at ±0.04 Å⁻¹, and a parabola has m/mₑ = 3.81 eV Å² × k² over that rise. These masses are the fitted series' at this one point, and the next section's average over all the warm carriers.

| Along | Rise (meV) | Mass (mₑ) |
| --- | --- | --- |
| [−2 −1 0] | 8.20 | 0.74 |
| (−0.55, 0.83, 0.00) | 2.60 | 2.3 |
| [0 −1 2] | 0.20 | flat |

The band at the electrons' edge, in eV from that edge, through k = (0, 0, 0):

| Distance (Å⁻¹) | Along (−0.94, −0.34, 0.00) | Along [−1 1 0] | Along [0 −1 2] |
| --- | --- | --- | --- |
| −0.24 | 0.1256 | 0.0424 | 0.0012 |
| −0.22 | 0.1102 | 0.0365 | 0.0012 |
| −0.20 | 0.0950 | 0.0308 | 0.0012 |
| −0.18 | 0.0801 | 0.0255 | 0.0011 |
| −0.16 | 0.0657 | 0.0205 | 0.0009 |
| −0.14 | 0.0522 | 0.0161 | 0.0007 |
| −0.12 | 0.0396 | 0.0120 | 0.0006 |
| −0.10 | 0.0283 | 0.0085 | 0.0004 |
| −0.08 | 0.0186 | 0.0056 | 0.0003 |
| −0.06 | 0.0107 | 0.0032 | 0.0002 |
| −0.04 | 0.0048 | 0.0014 | 0.0001 |
| −0.02 | 0.0012 | 0.0004 | 0.0000 |
| 0.00 | 0.0000 | 0.0000 | 0.0000 |
| 0.02 | 0.0012 | 0.0004 | 0.0000 |
| 0.04 | 0.0048 | 0.0014 | 0.0001 |
| 0.06 | 0.0107 | 0.0032 | 0.0002 |
| 0.08 | 0.0186 | 0.0056 | 0.0003 |
| 0.10 | 0.0283 | 0.0085 | 0.0004 |
| 0.12 | 0.0396 | 0.0120 | 0.0006 |
| 0.14 | 0.0522 | 0.0161 | 0.0007 |
| 0.16 | 0.0657 | 0.0205 | 0.0009 |
| 0.18 | 0.0801 | 0.0255 | 0.0011 |
| 0.20 | 0.0950 | 0.0308 | 0.0012 |
| 0.22 | 0.1102 | 0.0365 | 0.0012 |
| 0.24 | 0.1256 | 0.0424 | 0.0012 |

Its rises and masses are found in the same way.

| Along | Rise (meV) | Mass (mₑ) |
| --- | --- | --- |
| (−0.94, −0.34, 0.00) | 4.80 | 1.3 |
| [−1 1 0] | 1.40 | 4.4 |
| [0 −1 2] | 0.10 | flat |

### Effective masses

The mass that counts for conduction averages over every valley and band that the carriers occupy. With one time τ between collisions, σ = ne²τ/m, so the calculated σ/τ and n give the tensor 1/m without any knowledge of τ.

For holes at 300 K, BoltzTraP2 returned these densities and conductivities, with σ/τ in 10¹⁶ S/(m s):

| Fermi level into the band (eV) | Holes per cm³ | xx | xy | xz | yy | yz | zz |
| --- | --- | --- | --- | --- | --- | --- | --- |
| −0.270 | 1.11×10¹⁶ | 0.0126 | 0.0055 | −0.0001 | 0.0080 | 0.0000 | 0.0000 |
| −0.250 | 2.40×10¹⁶ | 0.0274 | 0.0119 | −0.0001 | 0.0174 | −0.0001 | 0.0000 |
| −0.230 | 5.20×10¹⁶ | 0.0593 | 0.0257 | −0.0003 | 0.0377 | −0.0002 | 0.0000 |
| −0.210 | 1.13×10¹⁷ | 0.1286 | 0.0558 | −0.0006 | 0.0817 | −0.0004 | 0.0001 |
| −0.190 | 2.44×10¹⁷ | 0.2787 | 0.1209 | −0.0012 | 0.1771 | −0.0009 | 0.0002 |
| −0.170 | 5.29×10¹⁷ | 0.6040 | 0.2620 | −0.0027 | 0.3836 | −0.0019 | 0.0003 |
| −0.150 | 1.15×10¹⁸ | 1.3080 | 0.5676 | −0.0058 | 0.8309 | −0.0041 | 0.0007 |
| −0.130 | 2.48×10¹⁸ | 2.8301 | 1.2281 | −0.0125 | 1.7978 | −0.0089 | 0.0015 |
| −0.110 | 5.36×10¹⁸ | 6.1097 | 2.6518 | −0.0270 | 3.8818 | −0.0191 | 0.0033 |
| −0.090 | 1.16×10¹⁹ | 13.1288 | 5.7010 | −0.0579 | 8.3438 | −0.0412 | 0.0071 |
| −0.070 | 2.47×10¹⁹ | 27.9353 | 12.1429 | −0.1233 | 17.7649 | −0.0876 | 0.0150 |
| −0.050 | 5.22×10¹⁹ | 58.2479 | 25.3748 | −0.2573 | 37.0929 | −0.1829 | 0.0308 |

Between those rows, the 1.0×10¹⁷ holes per cm³ of a net doping of 10¹⁷ have this σ/τ, in the same unit:

```
    0.114145     0.049523    -0.000504
    0.049523     0.072505    -0.000358
   -0.000504    -0.000358     0.000062
```

Dividing by ne²/mₑ = 0.2818, also in that unit, gives 1/m in 1/mₑ:

```
    0.40507     0.17574    -0.00179
    0.17574     0.25730    -0.00127
   -0.00179    -0.00127     0.00022
```

Its principal masses are 1.9 along [2 1 0], 7.1 along (−0.55, 0.83, 0.00) and over 30 along [0 −1 2]. The conductivity mass of grains side by side is their harmonic mean, 4.53 mₑ. The Fermi level lies 0.213 eV from the edge, inside the gap, where one parabolic band of free electrons would hold 6.60×10¹⁵ per cm³. The density-of-states mass is therefore (1.00×10¹⁷/6.60×10¹⁵)^(2/3) = 6.12 mₑ.

With four different tenths of the k-points left out of the fit, though never the two at the edges, the conductivity mass is 4.513, 4.542, 4.566 and 4.534. Its largest change, 0.038 mₑ, is taken as the error from the sampling.

For electrons at 300 K, BoltzTraP2 returned these densities and conductivities, with σ/τ in 10¹⁶ S/(m s):

| Fermi level into the band (eV) | Electrons per cm³ | xx | xy | xz | yy | yz | zz |
| --- | --- | --- | --- | --- | --- | --- | --- |
| −0.260 | 1.03×10¹⁶ | 0.0143 | 0.0037 | −0.0001 | 0.0055 | 0.0000 | 0.0000 |
| −0.240 | 2.23×10¹⁶ | 0.0310 | 0.0080 | −0.0001 | 0.0120 | −0.0001 | 0.0000 |
| −0.220 | 4.83×10¹⁶ | 0.0672 | 0.0172 | −0.0003 | 0.0260 | −0.0001 | 0.0000 |
| −0.200 | 1.05×10¹⁷ | 0.1457 | 0.0374 | −0.0006 | 0.0564 | −0.0002 | 0.0001 |
| −0.180 | 2.27×10¹⁷ | 0.3158 | 0.0810 | −0.0012 | 0.1222 | −0.0005 | 0.0002 |
| −0.160 | 4.92×10¹⁷ | 0.6841 | 0.1754 | −0.0027 | 0.2648 | −0.0012 | 0.0004 |
| −0.140 | 1.06×10¹⁸ | 1.4811 | 0.3795 | −0.0059 | 0.5731 | −0.0025 | 0.0008 |
| −0.120 | 2.30×10¹⁸ | 3.2019 | 0.8197 | −0.0127 | 1.2380 | −0.0055 | 0.0017 |
| −0.100 | 4.97×10¹⁸ | 6.9010 | 1.7630 | −0.0273 | 2.6640 | −0.0118 | 0.0036 |
| −0.080 | 1.07×10¹⁹ | 14.7769 | 3.7579 | −0.0584 | 5.6855 | −0.0251 | 0.0077 |
| −0.060 | 2.26×10¹⁹ | 31.2171 | 7.8628 | −0.1230 | 11.9265 | −0.0524 | 0.0162 |
| −0.040 | 4.67×10¹⁹ | 64.2044 | 15.8518 | −0.2519 | 24.1740 | −0.1055 | 0.0327 |
| −0.020 | 9.27×10¹⁹ | 125.7620 | 29.8412 | −0.4895 | 46.0045 | −0.1984 | 0.0621 |

Between those rows, the 1.0×10¹⁷ electrons per cm³ of a net doping of 10¹⁷ have this σ/τ, in the same unit:

```
    0.139146     0.035684    -0.000551
    0.035684     0.053868    -0.000238
   -0.000551    -0.000238     0.000074
```

Dividing by ne²/mₑ = 0.2818, also in that unit, gives 1/m in 1/mₑ:

```
    0.49379     0.12663    -0.00195
    0.12663     0.19116    -0.00085
   -0.00195    -0.00085     0.00026
```

Its principal masses are 1.9 along (0.94, 0.34, 0.00), 6.9 along [−1 1 0] and over 30 along [0 −1 2]. The conductivity mass of grains side by side is their harmonic mean, 4.38 mₑ. The Fermi level lies 0.201 eV from the edge, inside the gap, where one parabolic band of free electrons would hold 1.05×10¹⁶ per cm³. The density-of-states mass is therefore (1.00×10¹⁷/1.05×10¹⁶)^(2/3) = 4.50 mₑ.

With four different tenths of the k-points left out of the fit, though never the two at the edges, the conductivity mass is 4.380, 4.383, 4.397 and 4.382. Its largest change, 0.019 mₑ, is taken as the error from the sampling. BoltzTraP2's four fits and sums, for both carriers, took 7 s on 4 CPUs (AMD EPYC).

Hotter carriers reach further from the edge, where a band is no longer a parabola and other valleys begin:

| Carriers | T (K) | Lightest | Middle | Heaviest | Conductivity mass | Density-of-states mass |
| --- | --- | --- | --- | --- | --- | --- |
| holes | 300 | 1.92 | 7.12 | over 30 | 4.53 | 6.12 |
| holes | 600 | 3.12 | 12.0 | over 30 | 7.42 | 5.11 |
| holes | 900 | 4.42 | 16.9 | over 30 | 10.5 | 4.31 |
| electrons | 300 | 1.85 | 6.89 | over 30 | 4.38 | 4.50 |
| electrons | 600 | 2.49 | 10.2 | over 30 | 6.01 | 3.69 |
| electrons | 900 | 3.20 | 13.9 | over 30 | 7.80 | 3.16 |

### The undoped crystal

A band holds carriers as N = 2(m kT/2πħ²)^(3/2) levels at its edge would, with m the density-of-states mass above. Heat then excites nᵢ = √(N_c N_v) exp(−E_g/2kT) of each kind. The gap is 1.403 + 1.706 = 3.109 eV, with the correction from the dielectric-dependent hybrid of r²SCAN, and is kept at its value for atoms at rest. Hybrids differ in how much exact exchange they mix in, and so in the gap. In the calculation of this polymorph's optics, HSE06 widens it by 2.102 − 1.396 = 0.706 eV. That would multiply nᵢ at 300 K by exp((1.706 − 0.706) eV/2kT), which is about 2.5×10⁸, and shows how uncertain nᵢ is.

| T (K) | N_c (per cm³) | N_v (per cm³) | E_g/2kT | nᵢ (per cm³) | Fermi level above the valence top (eV) |
| --- | --- | --- | --- | --- | --- |
| 300 | 2.40×10²⁰ | 3.80×10²⁰ | 60.12 | 2.34×10⁻⁶ | 1.560 |
| 600 | 5.02×10²⁰ | 8.21×10²⁰ | 30.06 | 5.65×10⁷ | 1.567 |
| 900 | 7.34×10²⁰ | 1.17×10²¹ | 20.04 | 1.83×10¹² | 1.572 |

### Limits

A mass's error bar is its largest change when a tenth of the k-points is left out of the fit. That covers the sampling alone, and not the functional or the model. Spin–orbit coupling is left out of S68, though heavy elements make up much of a band edge in the run that relaxed the cell, so that side's mass is uncertain. No Boltzmann mobility is given for holes. The holes' conductivity mass is over 3 electron masses, so they would go only about an atomic spacing between collisions, and band transport doesn't describe them. No Boltzmann mobility is given for electrons. The electrons' conductivity mass is over 3 electron masses, so they would go only about an atomic spacing between collisions, and band transport doesn't describe them. Whether the crystal can be doped is a question for its defects.

## Thermoelectric transport in KSe5Br3N4O3 (S68)

The bands are VASP's, in r²SCAN, with a Hubbard U where the polymorph has one.

The values are those of state S68, which stands for the polymorph. The bands, and any rates of scattering, are those of the calculation of the carriers.

### From the bands alone

The Seebeck coefficient S is the mean entropy that a carrier takes with it, over its charge. It depends on how the time between collisions changes with energy, and not on its size, so with few carriers, all of one kind, the bands nearly settle it. Rigid bands are filled to each doping. Two simple models show how much it hangs on the scattering: one time for all carriers, and a rate in proportion to the density of states, as sound waves give. σ/τ is the conductivity for each second of that one time. A mean S is tr(σS)/tr σ, in which each direction counts by its conductivity, so off-diagonal terms can put it outside the three entries shown. The second model's rate can turn the sign of S, which is that model's doing and no prediction. Where heat excites about as many carriers as the doping gives, electrons and holes cancel in S, which then hangs on the gap and on the ratio of their times.

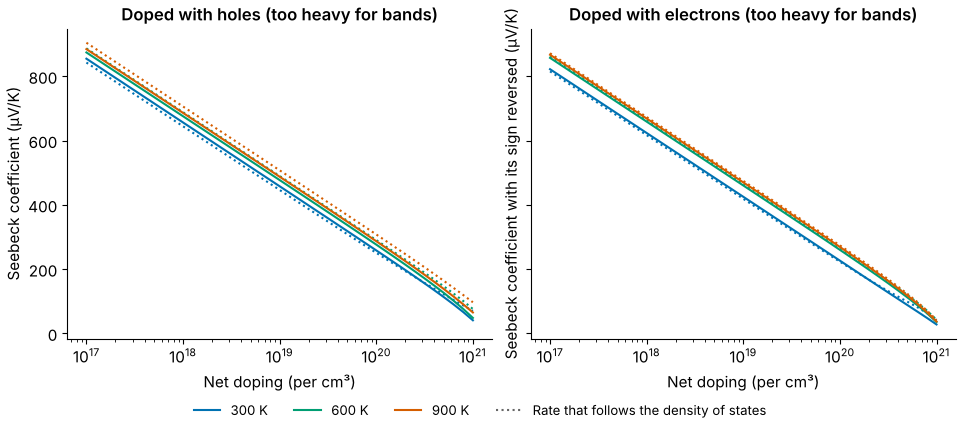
The Seebeck coefficient of KSe5Br3N4O3 (S68) from its bands alone, for grains side by side. Solid lines give every carrier the same time between collisions, and dotted ones a rate of scattering in proportion to the density of states. Where the carriers are too heavy for bands, the values are only formal.

With holes, which are too heavy for band transport, so that these are formal values, BoltzTraP2's sums give the following, with S in μV/K:

| T (K) | Net doping per cm³ | Fermi level into the band (eV) | S xx | S yy | S zz | Mean S | Mean S in the second model | σ/τ (S/(m s)) |
| --- | --- | --- | --- | --- | --- | --- | --- | --- |
| 300 | 10¹⁷ | −0.213 | +847 | +860 | +816 | +855 | +843 | 6.22×10¹⁴ |
| 300 | 3×10¹⁷ | −0.185 | +752 | +765 | +721 | +760 | +748 | 1.87×10¹⁵ |
| 300 | 10¹⁸ | −0.154 | +648 | +661 | +617 | +656 | +644 | 6.22×10¹⁵ |
| 300 | 3×10¹⁸ | −0.125 | +554 | +566 | +523 | +562 | +550 | 1.86×10¹⁶ |
| 300 | 10¹⁹ | −0.094 | +450 | +463 | +419 | +458 | +446 | 6.20×10¹⁶ |
| 300 | 3×10¹⁹ | −0.065 | +355 | +368 | +325 | +363 | +352 | 1.84×10¹⁷ |
| 300 | 10²⁰ | −0.032 | +249 | +264 | +221 | +258 | +251 | 5.97×10¹⁷ |
| 300 | 3×10²⁰ | +0.002 | +150 | +168 | +126 | +161 | +161 | 1.64×10¹⁸ |
| 300 | 10²¹ | +0.054 | +21 | +55 | +19 | +41 | +70 | 3.86×10¹⁸ |
| 600 | 10¹⁷ | −0.466 | +865 | +882 | +856 | +874 | +887 | 3.80×10¹⁴ |
| 600 | 3×10¹⁷ | −0.409 | +770 | +788 | +761 | +779 | +792 | 1.14×10¹⁵ |
| 600 | 10¹⁸ | −0.347 | +666 | +684 | +657 | +676 | +688 | 3.80×10¹⁵ |
| 600 | 3×10¹⁸ | −0.290 | +571 | +589 | +563 | +581 | +594 | 1.14×10¹⁶ |
| 600 | 10¹⁹ | −0.228 | +468 | +485 | +459 | +477 | +490 | 3.78×10¹⁶ |
| 600 | 3×10¹⁹ | −0.170 | +372 | +390 | +364 | +382 | +395 | 1.13×10¹⁷ |
| 600 | 10²⁰ | −0.106 | +266 | +285 | +259 | +276 | +290 | 3.66×10¹⁷ |
| 600 | 3×10²⁰ | −0.043 | +165 | +186 | +160 | +176 | +193 | 1.02×10¹⁸ |
| 600 | 10²¹ | +0.045 | +35 | +61 | +40 | +48 | +76 | 2.43×10¹⁸ |
| 900 | 10¹⁷ | −0.726 | +879 | +893 | +878 | +884 | +904 | 2.68×10¹⁴ |
| 900 | 3×10¹⁷ | −0.641 | +784 | +798 | +783 | +790 | +810 | 8.05×10¹⁴ |
| 900 | 10¹⁸ | −0.548 | +681 | +694 | +680 | +686 | +706 | 2.68×10¹⁵ |
| 900 | 3×10¹⁸ | −0.462 | +586 | +600 | +585 | +591 | +611 | 8.04×10¹⁵ |
| 900 | 10¹⁹ | −0.369 | +482 | +496 | +481 | +487 | +507 | 2.67×10¹⁶ |
| 900 | 3×10¹⁹ | −0.283 | +387 | +401 | +386 | +392 | +412 | 7.96×10¹⁶ |
| 900 | 10²⁰ | −0.187 | +282 | +296 | +281 | +287 | +308 | 2.59×10¹⁷ |
| 900 | 3×10²⁰ | −0.094 | +182 | +197 | +184 | +187 | +210 | 7.21×10¹⁷ |
| 900 | 10²¹ | +0.030 | +63 | +77 | +72 | +65 | +97 | 1.76×10¹⁸ |

With four different tenths of the k-points left out of the fit, the mean S at 300 K and 10¹⁹ holes per cm³ is +457.1, +457.4, +458.5 and +457.9.

With electrons, which are too heavy for band transport, so that these are formal values, BoltzTraP2's sums give the following, with S in μV/K:

| T (K) | Net doping per cm³ | Fermi level into the band (eV) | S xx | S yy | S zz | Mean S | Mean S in the second model | σ/τ (S/(m s)) |
| --- | --- | --- | --- | --- | --- | --- | --- | --- |
| 300 | 10¹⁷ | −0.201 | −843 | −798 | −799 | −822 | −815 | 6.44×10¹⁴ |
| 300 | 3×10¹⁷ | −0.173 | −748 | −703 | −705 | −727 | −721 | 1.93×10¹⁵ |
| 300 | 10¹⁸ | −0.142 | −644 | −600 | −601 | −624 | −617 | 6.43×10¹⁵ |
| 300 | 3×10¹⁸ | −0.113 | −550 | −505 | −506 | −529 | −522 | 1.93×10¹⁶ |
| 300 | 10¹⁹ | −0.082 | −446 | −401 | −403 | −425 | −419 | 6.41×10¹⁶ |
| 300 | 3×10¹⁹ | −0.052 | −351 | −306 | −309 | −330 | −325 | 1.91×10¹⁷ |
| 300 | 10²⁰ | −0.018 | −247 | −200 | −208 | −226 | −223 | 6.15×10¹⁷ |
| 300 | 3×10²⁰ | +0.021 | −151 | −101 | −118 | −132 | −136 | 1.68×10¹⁸ |
| 300 | 10²¹ | +0.098 | −35 | −3 | −31 | −28 | −41 | 3.91×10¹⁸ |
| 600 | 10¹⁷ | −0.441 | −870 | −836 | −854 | −857 | −862 | 4.69×10¹⁴ |
| 600 | 3×10¹⁷ | −0.384 | −775 | −741 | −759 | −763 | −767 | 1.41×10¹⁵ |
| 600 | 10¹⁸ | −0.321 | −671 | −637 | −655 | −659 | −663 | 4.69×10¹⁵ |
| 600 | 3×10¹⁸ | −0.265 | −577 | −543 | −561 | −564 | −569 | 1.40×10¹⁶ |
| 600 | 10¹⁹ | −0.202 | −473 | −439 | −457 | −460 | −465 | 4.67×10¹⁶ |
| 600 | 3×10¹⁹ | −0.144 | −378 | −344 | −362 | −365 | −370 | 1.39×10¹⁷ |
| 600 | 10²⁰ | −0.078 | −272 | −238 | −258 | −260 | −265 | 4.52×10¹⁷ |
| 600 | 3×10²⁰ | −0.011 | −171 | −140 | −163 | −161 | −168 | 1.26×10¹⁸ |
| 600 | 10²¹ | +0.096 | −40 | −25 | −58 | −35 | −43 | 2.99×10¹⁸ |
| 900 | 10¹⁷ | −0.690 | −874 | −853 | −897 | −867 | −872 | 3.62×10¹⁴ |
| 900 | 3×10¹⁷ | −0.605 | −780 | −758 | −802 | −772 | −777 | 1.08×10¹⁵ |
| 900 | 10¹⁸ | −0.512 | −676 | −655 | −699 | −668 | −673 | 3.61×10¹⁵ |
| 900 | 3×10¹⁸ | −0.426 | −581 | −560 | −604 | −574 | −578 | 1.08×10¹⁶ |
| 900 | 10¹⁹ | −0.333 | −477 | −456 | −500 | −470 | −475 | 3.60×10¹⁶ |
| 900 | 3×10¹⁹ | −0.246 | −382 | −361 | −406 | −375 | −379 | 1.07×10¹⁷ |
| 900 | 10²⁰ | −0.149 | −276 | −255 | −303 | −269 | −274 | 3.49×10¹⁷ |
| 900 | 3×10²⁰ | −0.052 | −174 | −156 | −211 | −168 | −174 | 9.69×10¹⁷ |
| 900 | 10²¹ | +0.089 | −40 | −33 | −131 | −37 | −42 | 2.29×10¹⁸ |

With four different tenths of the k-points left out of the fit, the mean S at 300 K and 10¹⁹ electrons per cm³ is −425.2, −425.2, −425.6 and −425.2.

### Limits

The error bar on a Seebeck coefficient from the bands alone is its largest change when a tenth of the k-points is left out of the fit. That covers the sampling alone, and not the functional or the model. Spin–orbit coupling is left out of S68, though heavy elements make up much of a band edge in the run that relaxed the cell, so that side's mass is uncertain. No power factor is given for holes. The holes' conductivity mass is over 3 electron masses, so they would go only about an atomic spacing between collisions, and band transport doesn't describe them. No power factor is given for electrons. The electrons' conductivity mass is over 3 electron masses, so they would go only about an atomic spacing between collisions, and band transport doesn't describe them. The holes are so heavy that they may hop, and the Seebeck coefficient of a band then doesn't apply. The electrons are so heavy that they may hop, and the Seebeck coefficient of a band then doesn't apply. The bands are taken as rigid, and as they are at 0 K. Whether the crystal can be doped so far, or survives these temperatures, isn't decided here.
